# Simulated properties of TaTi4NbVPS16Cl4, polymorph S42

The nominal charges in TaTi4NbVPS16Cl4 are Ta +5, Ti +4, Nb +5, V +5, P +5, S -2 and Cl -1. A structure search gave the polymorphs and their orderings their names. “The learned potential” is the interatomic potential of that search. Our DFT code, like VASP, is a plane-wave DFT code. These logs supplement a report on the compound, whose other calculations supply the inputs that aren't derived here.

S42, an ordered state, as partly relaxed in r²SCAN+rVV10 with no U, in fractional coordinates:
P1; a 6.804, b 10.533, c 15.932, α 82.2, β 90.0, γ 90.0
Ta 0.245 0.170 0.458
Ta 0.240 0.670 0.952
Ti 0.494 0.842 0.550
Ti 0.742 0.172 0.456
Ti 0.772 0.775 0.341
Ti 0.215 0.773 0.339
Ti 0.496 0.326 0.052
Ti 0.746 0.672 0.950
Ti 0.771 0.264 0.844
Ti 0.217 0.264 0.843
Nb 0.992 0.837 0.550
Nb 0.992 0.328 0.050
V 0.993 0.232 0.670
V 0.993 0.727 0.165
P 0.992 0.439 0.579
P 0.497 0.746 0.125
S 0.737 0.678 0.615
S 0.494 0.334 0.396
S 0.741 0.929 0.445
S 0.494 0.082 0.561
S 0.740 0.845 0.665
S 0.494 0.170 0.340
S 0.994 0.673 0.440
S 0.745 0.326 0.571
S 0.249 0.679 0.615
S 0.993 0.330 0.394
S 0.246 0.929 0.445
S 0.991 0.079 0.562
S 0.246 0.846 0.665
S 0.993 0.164 0.341
S 0.993 0.901 0.253
S 0.243 0.326 0.571
S 0.741 0.168 0.118
S 0.494 0.828 0.886
S 0.738 0.422 0.947
S 0.497 0.580 0.053
S 0.741 0.336 0.167
S 0.493 0.660 0.836
S 0.994 0.158 0.944
S 0.743 0.835 0.063
S 0.246 0.169 0.117
S 0.993 0.831 0.887
S 0.249 0.423 0.947
S 0.992 0.576 0.058
S 0.246 0.338 0.166
S 0.992 0.662 0.836
S 0.994 0.398 0.766
S 0.244 0.833 0.061
Cl 0.493 0.668 0.433
Cl 0.750 0.102 0.758
Cl 0.493 0.897 0.268
Cl 0.236 0.101 0.757
Cl 0.493 0.159 0.939
Cl 0.755 0.602 0.260
Cl 0.493 0.380 0.768
Cl 0.232 0.602 0.259
Ta has 8 S at 2.45–2.61 Å; Ti has 6 or 8 S/Cl at 2.31–2.79 Å; Nb has 8 S at 2.49–2.63 Å; V has 6 S/Cl at 2.43–2.53 Å; P has 2 or 3 S at 2.08–2.21 Å; V–P contacts of 2.45 Å; S–S contacts of 2.03–2.05 Å; Ti–Ti contacts of 3.02–3.03 Å.
By those neighbours, no two Ta share an anion; the Ti polyhedra share corners and edges with one another and form chains; no two Nb share an anion; no two V share an anion; no two P share an anion. All the bonds between cations and anions together form sheets.

A calculation below may use another cell or other axes, or relax the structure again.

## Magnetism of TaTi4NbVPS16Cl4, polymorph S42

These runs look for the magnetic ground state. They fix a Hubbard U, try several fillings of the open shells, and go on to compare spin orders where there are any to compare.

Starting structure, polymorph S42, from a relaxation in r²SCAN+rVV10 that didn't meet its tolerances
atoms  volume (Å³ an atom)
56     20.198

Our DFT code, linear response in r²SCAN+U, polymorph S42, in a first state, with U in = Ti 4.0 eV, V 4.0 eV, cell repeated 1×1×1
Crystal: 56 atoms, lattice volume = 1131.115 Å³
Ti (atom 42 and its equivalents): n₀ = 2.5714, χ₀ = -0.7245 eV⁻¹, χ = -0.1705 eV⁻¹, U = 4.484 eV
Ti (atom 43 and its equivalents): n₀ = 2.6201, χ₀ = -0.6801 eV⁻¹, χ = -0.1691 eV⁻¹, U = 4.442 eV
Ti (atom 44 and its equivalents): n₀ = 2.4410, χ₀ = -0.3549 eV⁻¹, χ = -0.1477 eV⁻¹, U = 3.941 eV
Ti (atom 45 and its equivalents): n₀ = 2.4755, χ₀ = -0.3501 eV⁻¹, χ = -0.1497 eV⁻¹, U = 3.818 eV
Ti (atom 46 and its equivalents): n₀ = 2.5761, χ₀ = -0.7372 eV⁻¹, χ = -0.1710 eV⁻¹, U = 4.490 eV
Ti (atom 47 and its equivalents): n₀ = 2.6120, χ₀ = -0.7069 eV⁻¹, χ = -0.1697 eV⁻¹, U = 4.477 eV
Ti (atom 48 and its equivalents): n₀ = 2.4489, χ₀ = -0.3476 eV⁻¹, χ = -0.1472 eV⁻¹, U = 3.910 eV
Ti (atom 49 and its equivalents): n₀ = 2.4738, χ₀ = -0.3411 eV⁻¹, χ = -0.1486 eV⁻¹, U = 3.789 eV
V (atom 50 and its equivalents): n₀ = 3.6381, χ₀ = -0.2708 eV⁻¹, χ = -0.1202 eV⁻¹, U = 4.623 eV
V (atom 51 and its equivalents): n₀ = 3.6338, χ₀ = -0.1761 eV⁻¹, χ = -0.0990 eV⁻¹, U = 4.415 eV

Our DFT code, linear response in r²SCAN+U, polymorph S42, in the lowest state of the search below, with U in = Ti 4.17 eV, V 4.52 eV, cell repeated 1×1×1
Crystal: 56 atoms, lattice volume = 1131.115 Å³
Ti (atom 42 and its equivalents): n₀ = 2.5696, χ₀ = -0.7381 eV⁻¹, χ = -0.1748 eV⁻¹, U = 4.366 eV
Ti (atom 43 and its equivalents): n₀ = 2.5583, χ₀ = -0.7012 eV⁻¹, χ = -0.1661 eV⁻¹, U = 4.596 eV
Ti (atom 44 and its equivalents): n₀ = 2.4353, χ₀ = -0.3554 eV⁻¹, χ = -0.1488 eV⁻¹, U = 3.900 eV
Ti (atom 45 and its equivalents): n₀ = 2.4664, χ₀ = -0.3521 eV⁻¹, χ = -0.1510 eV⁻¹, U = 3.778 eV
Ti (atom 46 and its equivalents): n₀ = 2.6209, χ₀ = -0.4590 eV⁻¹, χ = -0.1609 eV⁻¹, U = 4.038 eV
Ti (atom 47 and its equivalents): n₀ = 2.6032, χ₀ = -0.7092 eV⁻¹, χ = -0.1738 eV⁻¹, U = 4.343 eV
Ti (atom 48 and its equivalents): n₀ = 2.4631, χ₀ = -0.3401 eV⁻¹, χ = -0.1489 eV⁻¹, U = 3.770 eV
Ti (atom 49 and its equivalents): n₀ = 2.4363, χ₀ = -0.3465 eV⁻¹, χ = -0.1478 eV⁻¹, U = 3.875 eV
V (atom 50 and its equivalents): n₀ = 3.6249, χ₀ = -0.2507 eV⁻¹, χ = -0.1182 eV⁻¹, U = 4.472 eV
V (atom 51 and its equivalents): n₀ = 3.6170, χ₀ = -0.1657 eV⁻¹, χ = -0.0969 eV⁻¹, U = 4.275 eV



Occupation-matrix control in r²SCAN+U, polymorph S42, Ti with 0 electrons on four of the cell's eight Ti ions, over which the whole cell's energy is shared, while the others start as they last ended: 1 of 1 starts converged (the shell has 1 high-spin filling), and the lowest 1 are listed. Heights are counted from the state that the search began with, which lies below them all
start           above lowest (eV an ion)  gap (eV)  moments (μB)
↑ none, ↓ none  0.0025                    0.00      Ti |m| 0.39 to 0.88 V +2.33,+2.45 Nb +0.21,+0.18

Occupation-matrix control in r²SCAN+U, polymorph S42, Ti with 1 electrons on four of the cell's eight Ti ions, over which the whole cell's energy is shared, while the others start as they last ended: 5 of 5 starts converged (the shell has 5 high-spin fillings), and the lowest 5 are listed
start            above lowest (eV an ion)  gap (eV)  moments (μB)
↑ z2, ↓ none     0.0000                    0.00      S |m| 0.01 to 0.12 Ti |m| 0.43 to 0.89 V +2.32,+2.45 Nb +0.20,+0.03
↑ x2-y2, ↓ none  0.0094                    0.02      S |m| 0.00 to 0.13 Ti |m| 0.18 to 0.88 V +2.30,+2.43 Nb +0.10,+0.03
↑ yz, ↓ none     0.0247                    0.00      Ti |m| 0.21 to 0.87 V +2.32,+2.45 Nb +0.16,+0.18
↑ xy, ↓ none     0.0398                    0.00      Ti |m| 0.43 to 0.88 V +2.33,+2.45 Nb +0.20,+0.19
↑ xz, ↓ none     0.0418                    0.00      Ti |m| 0.43 to 0.87 V +2.33,+2.45 Nb +0.20,+0.19

Occupation-matrix control in r²SCAN+U, polymorph S42, V with 0 electrons: 1 of 1 starts converged (the shell has 1 high-spin filling), and the lowest 1 are listed. Heights are counted from the state that the search began with, which lies below them all
start           above lowest (eV an ion)  gap (eV)  moments (μB)
↑ none, ↓ none  0.3712                    0.00      Ti |m| 0.05 to 0.86 V +2.31,-0.85 Nb -0.18,+0.18

U-ramping in r²SCAN+U, polymorph S42
share of U  E (eV)        gap (eV)
0           -94123.05571  0.0
0.1         -94119.38296  0.0
0.2         -94115.76753  0.0
0.4         -94108.70912  0.0
0.6         -94101.87647  0.0
0.8         -94095.55359  0.0
1           -94090.12252  0.057

The routes to the ground state at that U, polymorph S42. Each is named for its start, which the run is free to leave. The fillings tried have the nominal charge's count of electrons, or one within an electron of it. Where none of them beat the state that the search began with, an element's lowest filling is that state's
route                          E (eV)        gap (eV)  moments (μB)
lowest of all                  -94090.31488  0.0       Ti +0.41,-0.04,+0.80,+0.87,+0.89,+0.54,+0.78,+0.73 V -2.30,+2.45 Nb +0.21,+0.03
each element's lowest filling  -94089.76848  0.0       Ti +0.43,+0.50,+0.79,+0.87,+0.49,+0.86,+0.40,+0.67 V +2.31,+2.45 Nb +0.20,+0.13
Our code's search              -94090.31488  0.0       Ti +0.41,-0.04,+0.80,+0.87,+0.89,+0.54,+0.78,+0.73 V -2.30,+2.45 Nb +0.21,+0.03
U-ramping                      -94090.12252  0.057     S |m| 0.01 to 0.11 Ti +0.06,-0.84,+0.79,+0.87,+0.89,+0.86,+0.47,+0.66 V +2.32,+2.45

Unlike fillings after relaxation of the cell and atoms in r²SCAN+U+D4, polymorph S42. The spin orders are calculated on filling 2
state                      atoms  volume (Å³ an atom)  space group  E (eV)        gap (eV)  moments (μB)
filling 1 (stopped short)  56     21.084               P1           -94098.9498   0.0       Ti +0.75,+0.17,+0.87,+0.87,+1.02,+0.95,+0.89,+0.87 V +2.46,+2.55 Nb +0.12,+0.03
filling 2                  56     21.209               P1           -94099.65672  0.672     P +0.00,-0.19 S |m| 0.01 to 0.10 Ti +0.96,+0.06,+0.87,+0.87,+1.00,+0.98,+0.88,+0.87 V +2.50,+2.53

The primitive cell to which the supercells and wavevectors below refer, and its spins, polymorph S42
a =   7.0773  -0.0191  -0.0269  (Å; length 7.077)
b =  -0.0243  10.4365   0.2291  (Å; length 10.439)
c =  -0.0554   2.4900  16.1350  (Å; length 16.326)
element  fractional position   moment (μB)
Ti       0.4975 0.8592 0.5634  +0.96
Ti       0.7484 0.7651 0.3495  +0.87
Ti       0.2375 0.7655 0.3491  +0.87
Ti       0.4925 0.3017 0.0541  +1.00
Ti       0.7446 0.6694 0.9513  +0.98
Ti       0.7524 0.2678 0.8474  +0.88
Ti       0.2303 0.2718 0.8440  +0.87
V        0.0010 0.2267 0.6645  +2.50
V        0.9910 0.7231 0.1641  +2.53

Collinear spin orders in r²SCAN+U, polymorph S42: the lowest 14 of 38, each against parallel spins in its own supercell (rows of the matrix on the primitive cell)
supercell    spins               above parallel (meV a primitive cell)  gap (eV)
110/020/001  uddudddudduuduuudu  -14.057                                0.71
110/020/001  uuuuuuuuudddddddud  -11.861                                0.70
100/010/001  udddddddd           -0.550                                 0.67
100/011/002  uuuuddddudddduuuud  -0.495                                 0.70
100/010/001  uuuddduuu           0.586                                  0.67
100/010/001  udduduuud           0.831                                  0.67
100/010/001  uuuududdu           2.063                                  0.67
100/010/001  udduddddd           2.732                                  0.67
100/010/001  uuuduuuuu           3.315                                  0.67
100/010/001  udduuuuud           4.092                                  0.67
100/010/001  uuuuudddu           4.257                                  0.67
100/010/001  udduduudd           4.300                                  0.67
110/020/001  duuudduududddudddd  5.172                                  0.69
100/010/001  uuudddddu           6.142                                  0.67

The order that is called the lowest from here on, polymorph S42
uddudddudduuduuudu in 110/020/001

Heisenberg fit, E = −Σ J s·s′ over pairs of unit spins within 7.0 Å, polymorph S42: 38 orders, rms energy 18.312 meV, rms miss of an order that is left out 10.490 meV
pair   distance (Å)  pairs a cell  J (meV)         error (meV)
Ti–Ti  3.38–3.46     2             -0.738          1.020
Ti–Ti  3.62–3.70     2             2.729           1.065
Ti–Ti  3.93–3.95     2             0.534           0.866
Ti–Ti  4.20–4.30     3             0.018           0.590
Ti–Ti  4.79–4.79     1             not determined
Ti–Ti  5.91–5.99     2             not determined
Ti–Ti  6.18–6.31     3             not determined
Ti–Ti  6.49–6.59     4             not determined
Ti–Ti  6.75–6.75     1             not determined
Ti–Ti  6.96–6.96     2             not determined
Ti–V   3.44–3.58     4             2.131           0.546
Ti–V   4.00–4.00     1             not determined
Ti–V   5.67–5.68     2             not determined
Ti–V   6.13–6.27     6             not determined
Ti–V   6.47–6.47     1             not determined
Ti–V   6.96–6.96     2             not determined

Our DFT code, HSE06, polymorph S42, the lowest order, run in supercell 110/020/001
Crystal: 112 atoms, lattice volume = 2375.432 Å³
Magnetization: 0.0000 μB (432.0000 up, 432.0000 down)
Absolute magnetization: 29.8320 μB (∫|ρ↑−ρ↓|, with the PAW one-centre terms)
E sigma→0 (E₀):  -187765.516943 eV

Our DFT code, HSE06, polymorph S42, a rival (uuuuuuuuudddddddud in 110/020/001), run in supercell 110/020/001
Crystal: 112 atoms, lattice volume = 2375.432 Å³
Magnetization: 6.0000 μB (435.0000 up, 429.0000 down)
Absolute magnetization: 30.0367 μB (∫|ρ↑−ρ↓|, with the PAW one-centre terms)
E sigma→0 (E₀):  -187765.487541 eV

No Monte Carlo for polymorph S42, as the fit doesn't determine the couplings: it misses an order that is left out by over two fifths of the rms energy
range of the orders' energies, a spin, over k_B (K): 71.8

The lowest order after its own relaxation in r²SCAN+U+D4, polymorph S42. A supercell has its own k-mesh, so this energy doesn't compare with the primitive cell's
state         atoms  volume (Å³ an atom)  space group  E (eV)         gap (eV)  moments (μB)
lowest order  112    21.16                P1           -188199.60576  0.715     P +0.00,+0.19,-0.00,-0.19 S |m| 0.00 to 0.10 Ti |m| 0.05 to 1.00 V +2.50,-2.53,-2.50,+2.53



Our DFT code, the lowest of the runs with spin–orbit coupling, polymorph S42. Fully relativistic potentials give this energy a zero of its own.
r²SCAN+U gives a shell that isn't half full too little orbital moment, in an f shell by several times, so its orbital and total moments here are unreliable
Magnetization: |M| = 0.0000 μB,  M = (+0.0000, -0.0000, -0.0000) μB
E sigma→0 (E₀):  -188028.995265 eV
--- Hubbard shell moments (per corrected site; Tr N in electrons; μ in μ_B) ---
  shell 0 (Ti): Tr N=2.5195  μ_S=(+0.0000, +1.1631, +0.0001)  μ_L=(-0.0000, -0.0150, -0.0032)  μ=(+0.0000, +1.1481, -0.0031)
  shell 1 (Ti): Tr N=2.5045  μ_S=(-0.0001, +0.0572, -0.0001)  μ_L=(+0.0001, -0.0009, +0.0001)  μ=(+0.0001, +0.0563, -0.0000)
  shell 2 (Ti): Tr N=2.3301  μ_S=(+0.0001, -1.0649, -0.0000)  μ_L=(-0.0018, +0.0172, +0.0004)  μ=(-0.0017, -1.0477, +0.0004)
  shell 3 (Ti): Tr N=2.3337  μ_S=(-0.0000, -1.0571, +0.0001)  μ_L=(+0.0018, +0.0170, +0.0009)  μ=(+0.0018, -1.0401, +0.0010)
  shell 4 (Ti): Tr N=2.5147  μ_S=(-0.0000, +1.2248, +0.0001)  μ_L=(-0.0000, -0.0167, -0.0025)  μ=(-0.0000, +1.2081, -0.0025)
  (the other shells' lines are left out)

Our DFT code, high-frequency dielectric response in HSE06, polymorph S42
The run gave no tensor, so it sets no share of exact exchange, and the final method is HSE06+D4.

On the structure relaxed in HSE06+D4, polymorph S42 (112 atoms, P1, 19.719 Å³ an atom). The gaps are between the points of a coarse k-mesh, and so are upper limits
method and order          E (eV)         gap (eV)  net moment (μB)  moments (μB)
HSE06+D4, lowest order    -187799.19263  0.35      0.0              Ti |m| 0.11 to 0.76 V +2.18,-2.36,-2.17,+2.36 Nb +0.21,-0.18,+0.20,-0.20 Ta +0.11,-0.11,+0.12,-0.14
HSE06+D4, parallel spins  -187799.13642  0.519     18.0             Ti |m| 0.01 to 0.84 V +2.20,+2.36,+2.21,+2.36 Nb -0.16,+0.31,-0.18,-0.26 Ta +0.12,-0.10,+0.12,-0.11
runs in which some moments turned over or changed size, to under a third, and which so ended in another state than they started in: that relaxation
the run started with parallel spins ended with some of them reversed

The lowest order's own cell after that relaxation, and its moments over 0.3 μB, polymorph S42. Some moments turned over or were lost in that relaxation, so this is no longer the lowest order
a =   6.8248  10.2913   0.1108  (Å; length 12.349)
b =  -6.7943  10.2767   0.1345  (Å; length 12.320)
c =  -0.0117   2.2964  15.7957  (Å; length 15.962)
element  fractional position   moment (μB)
Ti       0.7633 0.0008 0.3481  -0.71
Ti       0.4983 0.2706 0.3437  -0.70
Ti       0.5151 0.7554 0.8419  -0.69
Ti       0.2499 0.0201 0.8394  -0.76
V        0.6119 0.6165 0.6673  +2.18
V        0.8561 0.8644 0.1669  -2.36
Ti       0.2635 0.5013 0.3473  +0.72
Ti       0.9982 0.7703 0.3439  +0.70
Ti       0.0156 0.2558 0.8415  +0.68
Ti       0.7498 0.5200 0.8393  +0.76
V        0.1116 0.1168 0.6675  -2.18
V        0.3565 0.3648 0.1664  +2.36

Our DFT code, HSE06+D4, polymorph S42: the lowest order once more, with slower mixing and whole bands filled, since none of the final hybrid runs ended in it. It is on the structure that r²SCAN+U+D4 relaxed, at 500 eV and on a 1×1×1 k-mesh
Crystal: 112 atoms, lattice volume = 2369.969 Å³
Magnetization: 0.0000 μB (432.0000 up, 432.0000 down)
Absolute magnetization: 29.7732 μB (∫|ρ↑−ρ↓|, with the PAW one-centre terms)
E sigma→0 (E₀):  -187794.513757 eV
gap on that mesh (eV): 0.660
element  moment in r²SCAN+U (μB)  in HSE06 (μB)
Ti       +0.95                    +0.71
Ti       -0.86                    -0.80
Ti       -0.85                    -0.79
Ti       +1.00                    +0.74
Ti       -0.98                    -0.78
Ti       -0.85                    -0.79
Ti       -0.86                    -0.80
V        +2.50                    +2.39
V        -2.53                    -2.45
Ti       -0.95                    -0.71
Ti       +0.86                    +0.80
Ti       +0.85                    +0.79
Ti       -1.00                    -0.74
Ti       +0.98                    +0.78
Ti       +0.85                    +0.79
Ti       +0.86                    +0.80
V        -2.50                    -2.39
V        +2.53                    +2.45

### Limits

An order is the lowest only among the collinear ones that were tried, and on the one state of the open shells that they started from. Any temperature is for classical spins with fitted couplings. For an open f shell that isn't half filled, those leave out the shell's large anisotropy, and the temperature is no prediction.

## Charges and bonding of TaTi4NbVPS16Cl4 in polymorph S42

It is one ordered structure, in space group P1.

Bader's analysis divides space at the surfaces across which the electron density has no gradient, so that each nucleus has a basin. The basins were found in the density of all electrons, rebuilt from the projector-augmented waves, with the weights of Yu and Trinkle in critic2. The smooth valence density was then added up in them, since a grid can't resolve the cusps at the nuclei.

The cell has 56 atoms, and these vectors in Å, which fix the axes x, y and z and all fractional coordinates: a₁ = (6.8038, 0.0002, -0.0002); a₂ = (0.0054, 10.5329, 0.0003); a₃ = (0.0121, 2.1670, 15.7837). The density is that of r²SCAN+rVV10 in VASP at 600 eV, on a 5×3×2 mesh of k-points, and is tabulated on a grid of 100×160×240 points. A Hubbard U − J of 2 eV on the d shell of V is added, as calculated in VASP for this composition, chosen within the range tried to match HSE06's moment, and the structure is kept as it was relaxed, without a U and with the relaxation's own spins. That relaxation ended with no gap. The spins are parallel, as in the relaxation, which need not be the lowest order.

```
       N       E                     dE             d eps       ncg     rms          rms(c)
DAV:   1     0.699318015990E+04    0.69932E+04   -0.19931E+05 19488   0.172E+03
DAV:   2     0.967838254439E+03   -0.60253E+04   -0.56956E+04 26032   0.921E+02
DAV:   3    -0.616555172905E+03   -0.15844E+04   -0.15074E+04 31600   0.503E+02
DAV:   4    -0.853763009118E+03   -0.23721E+03   -0.23065E+03 33456   0.280E+02
DAV:   5    -0.882082159709E+03   -0.28319E+02   -0.27713E+02 33736   0.863E+01
DAV:   6    -0.887394855148E+03   -0.53127E+01   -0.51610E+01 34552   0.287E+01    0.125E+02
DAV:   7    -0.689227917161E+03    0.19817E+03   -0.10405E+02 29984   0.585E+01    0.657E+01
DAV:   8    -0.688788040479E+03    0.43988E+00   -0.14580E+02 32504   0.552E+01    0.420E+01
DAV:   9    -0.682098548572E+03    0.66895E+01   -0.39553E+01 31336   0.277E+01    0.318E+01
DAV:  10    -0.681472784695E+03    0.62576E+00   -0.20829E+01 32904   0.177E+01    0.251E+01
DAV:  11    -0.682239133545E+03   -0.76635E+00   -0.64231E+00 31944   0.139E+01    0.150E+01
DAV:  12    -0.682479016973E+03   -0.23988E+00   -0.37490E+00 31712   0.924E+00    0.871E+00
DAV:  13    -0.682686487354E+03   -0.20747E+00   -0.22055E+00 32416   0.585E+00    0.772E+00
DAV:  14    -0.682523228964E+03    0.16326E+00   -0.66911E-01 33008   0.387E+00    0.622E+00
DAV:  15    -0.682624550523E+03   -0.10132E+00   -0.36420E-01 32280   0.218E+00    0.474E+00
DAV:  16    -0.682737048823E+03   -0.11250E+00   -0.29045E-01 32064   0.184E+00    0.343E+00
DAV:  17    -0.682702957042E+03    0.34092E-01   -0.28964E-01 31728   0.230E+00    0.181E+00
DAV:  18    -0.682724717810E+03   -0.21761E-01   -0.70926E-02 32184   0.118E+00    0.126E+00
DAV:  19    -0.682736472612E+03   -0.11755E-01   -0.28023E-02 32160   0.795E-01    0.716E-01
DAV:  20    -0.682741622129E+03   -0.51495E-02   -0.22938E-02 32144   0.774E-01    0.411E-01
DAV:  21    -0.682744433300E+03   -0.28112E-02   -0.98566E-03 32416   0.392E-01    0.329E-01
DAV:  22    -0.682745023957E+03   -0.59066E-03   -0.57913E-03 33080   0.409E-01    0.171E-01
DAV:  23    -0.682745682112E+03   -0.65816E-03   -0.20839E-03 33256   0.169E-01    0.141E-01
DAV:  24    -0.682746174702E+03   -0.49259E-03   -0.13635E-03 30776   0.114E-01    0.101E-01
DAV:  25    -0.682746601818E+03   -0.42712E-03   -0.18650E-03 30232   0.981E-02    0.888E-02
DAV:  26    -0.682746772107E+03   -0.17029E-03   -0.11093E-03 29672   0.900E-02    0.642E-02
DAV:  27    -0.682746861354E+03   -0.89248E-04   -0.50044E-04 25864   0.631E-02    0.451E-02
DAV:  28    -0.682746935452E+03   -0.74098E-04   -0.49478E-04 23056   0.600E-02    0.329E-02
DAV:  29    -0.682746956528E+03   -0.21076E-04   -0.82592E-05 16064   0.482E-02    0.268E-02
DAV:  30    -0.682747019245E+03   -0.62717E-04   -0.53704E-04 22656   0.556E-02    0.358E-02
DAV:  31    -0.682747047394E+03   -0.28148E-04   -0.13778E-04 19328   0.386E-02    0.349E-02
DAV:  32    -0.682747053913E+03   -0.65190E-05   -0.21204E-05 14976   0.323E-02
   1 F= -.68274705E+03 E0= -.68273326E+03  d E =-.275937E-01  mag=     7.2447
```

This is critic2's table, with the atoms in order of atomic number. Volumes are in bohr³, each of 0.14818 Å³. The last column has the valence electrons in each basin, and the columns cp, ncp and mult, which label the sites, aren't used. Nor are Pop and Lap, the sums of the whole density and its Laplacian, which the cusps spoil.

```
* Integrated atomic properties
# Integrable properties 1 to 4
# Id   cp   ncp   Name  Z   mult     Volume            Pop             Lap          electrons
  1    1    1      P    15  --   1.19168967E+02  1.45686576E+01  1.53523003E-02  4.40094073E+00
  2    2    2      P    15  --   9.55539638E+01  1.39537259E+01  4.89548630E-02  4.04031669E+00
  3    3    3      S    16  --   1.62705063E+02  1.59535541E+01 -3.06555351E-01  6.38784836E+00
  4    4    4      S    16  --   1.67164295E+02  1.61495390E+01 -6.84744172E-02  6.39624426E+00
  5    5    5      S    16  --   1.40103571E+02  1.68812809E+01  1.43676800E-01  7.00292400E+00
  6    6    6      S    16  --   1.51844559E+02  1.64884245E+01 -8.10068720E-02  6.89198524E+00
  7    7    7      S    16  --   1.52360806E+02  1.65019723E+01  8.72358995E-02  6.38298155E+00
  8    8    8      S    16  --   1.53404550E+02  1.61163262E+01 -7.64910249E-02  6.40585865E+00
  9    9    9      S    16  --   1.63046255E+02  1.64833301E+01 -3.61854520E-01  6.91766699E+00
  10   10   10     S    16  --   1.70065331E+02  1.66661529E+01 -2.45385132E-01  6.80823705E+00
  11   11   11     S    16  --   1.62889870E+02  1.60622275E+01  1.35902439E-01  6.38902473E+00
  12   12   12     S    16  --   1.60995712E+02  1.61327015E+01  3.50079676E-03  6.40669237E+00
  13   13   13     S    16  --   1.38293048E+02  1.65916972E+01  2.94352757E-02  7.00590694E+00
  14   14   14     S    16  --   1.38715535E+02  1.71565421E+01 -5.84329237E-01  6.97429658E+00
  15   15   15     S    16  --   1.52265515E+02  1.58901385E+01  4.05281570E-02  6.38125756E+00
  16   16   16     S    16  --   1.53272366E+02  1.63364839E+01 -2.12842490E-01  6.40810188E+00
  17   17   17     S    16  --   1.80575981E+02  1.69862077E+01  3.00651081E-02  7.00273054E+00
  18   18   18     S    16  --   1.67910647E+02  1.72937655E+01  1.80754812E-01  6.79411451E+00
  19   19   19     S    16  --   1.65748831E+02  1.65737751E+01  2.29442914E-02  6.36716683E+00
  20   20   20     S    16  --   1.63778550E+02  1.59439283E+01  4.31999472E-02  6.39848471E+00
  21   21   21     S    16  --   1.40684464E+02  1.68868238E+01  3.38546591E-01  7.00427782E+00
  22   22   22     S    16  --   1.36535873E+02  1.69974106E+01  3.27017872E-01  6.87536991E+00
  23   23   23     S    16  --   1.56828756E+02  1.72755890E+01 -1.55991711E-01  6.39611145E+00
  24   24   24     S    16  --   1.54837408E+02  1.59560327E+01 -2.01144010E-02  6.39529935E+00
  25   25   25     S    16  --   1.79481097E+02  1.65042697E+01  1.98888353E-01  6.94705845E+00
  26   26   26     S    16  --   1.78071478E+02  1.66663048E+01 -4.34921190E-02  6.83605895E+00
  27   27   27     S    16  --   1.66580514E+02  1.63363358E+01  2.22352517E-01  6.37181786E+00
  28   28   28     S    16  --   1.61786881E+02  1.66117718E+01 -9.09798907E-02  6.40120069E+00
  29   29   29     S    16  --   1.39225013E+02  1.69877949E+01 -9.60872502E-02  7.00764766E+00
  30   30   30     S    16  --   1.43036904E+02  1.78352358E+01  1.96993044E-01  7.01000233E+00
  31   31   31     S    16  --   1.56883818E+02  1.62418894E+01 -1.14614999E-01  6.39286840E+00
  32   32   32     S    16  --   1.51679003E+02  1.63671202E+01 -8.48368561E-02  6.39827444E+00
  33   33   33     S    16  --   1.67248829E+02  1.67682331E+01 -3.62602715E-01  6.95616725E+00
  34   34   34     S    16  --   1.75099212E+02  1.65215537E+01 -5.83382632E-01  6.81274099E+00
  35   35   35     Cl   17  --   1.77214780E+02  1.80539786E+01  4.13011436E-01  7.67123140E+00
  36   36   36     Cl   17  --   1.77927808E+02  1.83972368E+01 -7.97049823E-02  7.63864455E+00
  37   37   37     Cl   17  --   1.72520787E+02  1.72622159E+01 -9.42264505E-02  7.63700749E+00
  38   38   38     Cl   17  --   1.77460776E+02  1.74421319E+01  3.60182847E-02  7.63506461E+00
  39   39   39     Cl   17  --   1.73363172E+02  1.71762374E+01 -6.72456734E-02  7.66960630E+00
  40   40   40     Cl   17  --   1.74977582E+02  1.70699213E+01 -2.74854776E-01  7.64724875E+00
  41   41   41     Cl   17  --   1.83599759E+02  1.73790179E+01  1.73173984E-03  7.64813235E+00
  42   42   42     Cl   17  --   1.74666755E+02  1.77158017E+01  8.86946856E-02  7.64374485E+00
  43   43   43     Ti   22  --   6.14339191E+01  2.00240482E+01 -1.09173401E-01  1.02613166E+01
  44   44   44     Ti   22  --   6.04870539E+01  1.94124521E+01  1.19383800E-01  1.02595624E+01
  45   45   45     Ti   22  --   6.24917691E+01  2.16154767E+01  6.58926352E-02  1.02021269E+01
  46   46   46     Ti   22  --   6.26279762E+01  1.92805879E+01  1.23441738E-02  1.02059496E+01
  47   47   47     Ti   22  --   6.21676132E+01  1.94694383E+01 -3.65491636E-01  1.02747840E+01
  48   48   48     Ti   22  --   6.12137924E+01  1.95634005E+01  1.25199839E-01  1.02743000E+01
  49   49   49     Ti   22  --   6.21155050E+01  2.01206319E+01 -1.09165848E-01  1.02012656E+01
  50   50   50     Ti   22  --   6.22556281E+01  1.95252997E+01 -1.35412560E-01  1.02041029E+01
  51   51   51     V    23  --   6.69559577E+01  2.17732689E+01  4.01077322E-01  1.15446746E+01
  52   52   52     V    23  --   7.27821260E+01  2.07949778E+01  2.60712114E-01  1.15712588E+01
  53   53   53     Nb   41  --   7.98480264E+01  4.16177517E+01  9.81981520E-01  1.11452254E+01
  54   54   54     Nb   41  --   8.09327874E+01  3.78231451E+01 -1.82281543E-01  1.11567920E+01
  55   55   55     Ta   73  --   7.86852732E+01  6.73583509E+01 -1.42087788E-01  1.09587786E+01
  56   56   56     Ta   73  --   7.95703950E+01  7.01693066E+01  4.77289658E-01  1.09815067E+01
------------------------------------------------------------------------------------------------
  Sum                            7.63314191E+03  1.11773147E+03 -2.86382029E-11  4.32000000E+02
```

critic2 took 18.3 s, reading the grids included, with 16 threads (Intel(R) Xeon(R) Processor).

The basins hold 432.000 of the cell's 432 valence electrons, and fill 1131.12 of its 1131.11 Å³. An atom's charge is the valence count that the calculation gives it, less the electrons N in its basin. Its radius is that of a sphere of the basin's volume.

The moments are sums of VASP's spin density in soft-edged spheres round the atoms, as large as can be without overlapping (radii Ti 1.05 Å, V 1.10 Å, Nb 1.13 Å). They miss the spin between the spheres, so they can lie below VASP's projected moments.

| Site | Atoms | Fractional position | Valence | N | Charge (e) | Volume (Å³) | Radius (Å) | Moment in a sphere (μB) |
| --- | --- | --- | --- | --- | --- | --- | --- | --- |
| Ta1 | 1 | 0.245 0.170 0.458 | 13 | 10.959 | +2.041 | 11.66 | 1.41 | +0.02 |
| Ta2 | 1 | 0.240 0.670 0.952 | 13 | 10.982 | +2.018 | 11.79 | 1.41 | -0.01 |
| Ti1 | 1 | 0.494 0.842 0.550 | 12 | 10.261 | +1.739 | 9.10 | 1.30 | +0.07 |
| Ti2 | 1 | 0.742 0.172 0.456 | 12 | 10.260 | +1.740 | 8.96 | 1.29 | +0.03 |
| Ti3 | 1 | 0.772 0.775 0.341 | 12 | 10.202 | +1.798 | 9.26 | 1.30 | +0.44 |
| Ti4 | 1 | 0.215 0.773 0.339 | 12 | 10.206 | +1.794 | 9.28 | 1.30 | +0.46 |
| Ti5 | 1 | 0.496 0.326 0.052 | 12 | 10.275 | +1.725 | 9.21 | 1.30 | +0.01 |
| Ti6 | 1 | 0.746 0.672 0.950 | 12 | 10.274 | +1.726 | 9.07 | 1.29 | -0.03 |
| Ti7 | 1 | 0.771 0.264 0.844 | 12 | 10.201 | +1.799 | 9.20 | 1.30 | +0.40 |
| Ti8 | 1 | 0.217 0.264 0.843 | 12 | 10.204 | +1.796 | 9.23 | 1.30 | +0.41 |
| Nb1 | 1 | 0.992 0.837 0.550 | 13 | 11.145 | +1.855 | 11.83 | 1.41 | +0.10 |
| Nb2 | 1 | 0.992 0.328 0.050 | 13 | 11.157 | +1.843 | 11.99 | 1.42 | +0.01 |
| V1 | 1 | 0.993 0.232 0.670 | 13 | 11.545 | +1.455 | 9.92 | 1.33 | +1.97 |
| V2 | 1 | 0.993 0.727 0.165 | 13 | 11.571 | +1.429 | 10.79 | 1.37 | +2.25 |
| P1 | 1 | 0.992 0.439 0.579 | 5 | 4.401 | +0.599 | 17.66 | 1.62 | -0.08 |
| P2 | 1 | 0.497 0.746 0.125 | 5 | 4.040 | +0.960 | 14.16 | 1.50 | +0.01 |
| S1 | 1 | 0.737 0.678 0.615 | 6 | 6.388 | -0.388 | 24.11 | 1.79 | 0.00 |
| S2 | 1 | 0.494 0.334 0.396 | 6 | 6.396 | -0.396 | 24.77 | 1.81 | 0.00 |
| S3 | 1 | 0.741 0.929 0.445 | 6 | 7.003 | -1.003 | 20.76 | 1.70 | -0.01 |
| S4 | 1 | 0.494 0.082 0.561 | 6 | 6.892 | -0.892 | 22.50 | 1.75 | -0.01 |
| S5 | 1 | 0.740 0.845 0.665 | 6 | 6.383 | -0.383 | 22.58 | 1.75 | 0.00 |
| S6 | 1 | 0.494 0.170 0.340 | 6 | 6.406 | -0.406 | 22.73 | 1.76 | 0.00 |
| S7 | 1 | 0.994 0.673 0.440 | 6 | 6.918 | -0.918 | 24.16 | 1.79 | -0.02 |
| S8 | 1 | 0.745 0.326 0.571 | 6 | 6.808 | -0.808 | 25.20 | 1.82 | -0.03 |
| S9 | 1 | 0.249 0.679 0.615 | 6 | 6.389 | -0.389 | 24.14 | 1.79 | 0.00 |
| S10 | 1 | 0.993 0.330 0.394 | 6 | 6.407 | -0.407 | 23.86 | 1.79 | 0.00 |
| S11 | 1 | 0.246 0.929 0.445 | 6 | 7.006 | -1.006 | 20.49 | 1.70 | 0.00 |
| S12 | 1 | 0.991 0.079 0.562 | 6 | 6.974 | -0.974 | 20.56 | 1.70 | -0.01 |
| S13 | 1 | 0.246 0.846 0.665 | 6 | 6.381 | -0.381 | 22.56 | 1.75 | 0.00 |
| S14 | 1 | 0.993 0.164 0.341 | 6 | 6.408 | -0.408 | 22.71 | 1.76 | 0.00 |
| S15 | 1 | 0.993 0.901 0.253 | 6 | 7.003 | -1.003 | 26.76 | 1.86 | -0.01 |
| S16 | 1 | 0.243 0.326 0.571 | 6 | 6.794 | -0.794 | 24.88 | 1.81 | -0.03 |
| S17 | 1 | 0.741 0.168 0.118 | 6 | 6.367 | -0.367 | 24.56 | 1.80 | 0.00 |
| S18 | 1 | 0.494 0.828 0.886 | 6 | 6.399 | -0.399 | 24.27 | 1.80 | 0.00 |
| S19 | 1 | 0.738 0.422 0.947 | 6 | 7.004 | -1.004 | 20.85 | 1.71 | 0.00 |
| S20 | 1 | 0.497 0.580 0.053 | 6 | 6.875 | -0.875 | 20.23 | 1.69 | 0.00 |
| S21 | 1 | 0.741 0.336 0.167 | 6 | 6.396 | -0.396 | 23.24 | 1.77 | 0.00 |
| S22 | 1 | 0.493 0.660 0.836 | 6 | 6.395 | -0.395 | 22.94 | 1.76 | 0.00 |
| S23 | 1 | 0.994 0.158 0.944 | 6 | 6.947 | -0.947 | 26.60 | 1.85 | -0.02 |
| S24 | 1 | 0.743 0.835 0.063 | 6 | 6.836 | -0.836 | 26.39 | 1.85 | -0.01 |
| S25 | 1 | 0.246 0.169 0.117 | 6 | 6.372 | -0.372 | 24.68 | 1.81 | 0.00 |
| S26 | 1 | 0.993 0.831 0.887 | 6 | 6.401 | -0.401 | 23.97 | 1.79 | 0.00 |
| S27 | 1 | 0.249 0.423 0.947 | 6 | 7.008 | -1.008 | 20.63 | 1.70 | 0.00 |
| S28 | 1 | 0.992 0.576 0.058 | 6 | 7.010 | -1.010 | 21.20 | 1.72 | -0.01 |
| S29 | 1 | 0.246 0.338 0.166 | 6 | 6.393 | -0.393 | 23.25 | 1.77 | 0.00 |
| S30 | 1 | 0.992 0.662 0.836 | 6 | 6.398 | -0.398 | 22.48 | 1.75 | 0.00 |
| S31 | 1 | 0.994 0.398 0.766 | 6 | 6.956 | -0.956 | 24.78 | 1.81 | -0.01 |
| S32 | 1 | 0.244 0.833 0.061 | 6 | 6.813 | -0.813 | 25.95 | 1.84 | -0.01 |
| Cl1 | 1 | 0.493 0.668 0.433 | 7 | 7.671 | -0.671 | 26.26 | 1.84 | 0.00 |
| Cl2 | 1 | 0.750 0.102 0.758 | 7 | 7.639 | -0.639 | 26.37 | 1.85 | -0.01 |
| Cl3 | 1 | 0.493 0.897 0.268 | 7 | 7.637 | -0.637 | 25.56 | 1.83 | 0.00 |
| Cl4 | 1 | 0.236 0.101 0.757 | 7 | 7.635 | -0.635 | 26.30 | 1.84 | -0.01 |
| Cl5 | 1 | 0.493 0.159 0.939 | 7 | 7.670 | -0.670 | 25.69 | 1.83 | 0.00 |
| Cl6 | 1 | 0.755 0.602 0.260 | 7 | 7.647 | -0.647 | 25.93 | 1.84 | 0.00 |
| Cl7 | 1 | 0.493 0.380 0.768 | 7 | 7.648 | -0.648 | 27.21 | 1.87 | 0.00 |
| Cl8 | 1 | 0.232 0.602 0.259 | 7 | 7.644 | -0.644 | 25.88 | 1.84 | 0.00 |

For an error bar the charges were found again in r²SCAN+U with lighter settings: 500 eV, a 2×1×1 mesh, a grid of 90×128×192 points and no rVV10.

```
* Integrated atomic properties
# Integrable properties 1 to 4
# Id   cp   ncp   Name  Z   mult     Volume            Pop             Lap          electrons
  1    1    1      P    15  --   1.17130255E+02  1.44953836E+01 -4.40243974E-01  4.36417400E+00
  2    2    2      P    15  --   9.55950434E+01  1.37310130E+01  8.56629217E-02  4.02845319E+00
  3    3    3      S    16  --   1.62695376E+02  1.65207495E+01  4.31540418E-01  6.38930683E+00
  4    4    4      S    16  --   1.67129756E+02  1.61191984E+01 -3.46089533E-02  6.39621250E+00
  5    5    5      S    16  --   1.39988394E+02  1.65862095E+01 -1.24276838E-01  7.00319271E+00
  6    6    6      S    16  --   1.52080069E+02  1.61073790E+01  6.82325534E-02  6.89767787E+00
  7    7    7      S    16  --   1.52157562E+02  1.60608779E+01  3.00297831E-01  6.37882372E+00
  8    8    8      S    16  --   1.53318880E+02  1.58198033E+01  3.10507002E-01  6.40432599E+00
  9    9    9      S    16  --   1.62693422E+02  1.62471288E+01 -9.20866810E-02  6.91391541E+00
  10   10   10     S    16  --   1.70958010E+02  1.65815038E+01  3.17005438E-03  6.82235825E+00
  11   11   11     S    16  --   1.62886440E+02  1.67125009E+01  1.62182393E-01  6.39028611E+00
  12   12   12     S    16  --   1.60835104E+02  1.58778995E+01  1.22923040E-01  6.40677475E+00
  13   13   13     S    16  --   1.38096661E+02  1.68305581E+01 -4.27219326E+00  7.00382412E+00
  14   14   14     S    16  --   1.38464556E+02  1.82849956E+01 -1.51542780E+00  6.97193644E+00
  15   15   15     S    16  --   1.52067556E+02  1.61443707E+01 -1.89084664E-01  6.37745125E+00
  16   16   16     S    16  --   1.53185644E+02  1.58948563E+01  4.89190058E-02  6.40676923E+00
  17   17   17     S    16  --   1.80189613E+02  1.63243411E+01 -4.86909621E-01  6.99972336E+00
  18   18   18     S    16  --   1.68647517E+02  1.62812040E+01 -1.70828363E+00  6.80332939E+00
  19   19   19     S    16  --   1.65641239E+02  1.57002118E+01  7.60995778E-02  6.36646913E+00
  20   20   20     S    16  --   1.63791966E+02  1.65580394E+01  9.57476376E-02  6.39983528E+00
  21   21   21     S    16  --   1.40513788E+02  1.68186333E+01  1.27043992E-01  7.00122464E+00
  22   22   22     S    16  --   1.36460891E+02  1.65231361E+01  5.23178310E-02  6.87954638E+00
  23   23   23     S    16  --   1.56674298E+02  1.74280228E+01  1.84770771E-01  6.39393738E+00
  24   24   24     S    16  --   1.54837881E+02  1.55959973E+01 -1.30712041E-01  6.39769694E+00
  25   25   25     S    16  --   1.79012308E+02  1.66272623E+01 -1.50687546E-01  6.94147023E+00
  26   26   26     S    16  --   1.78187630E+02  2.09202230E+01 -5.18617936E-01  6.84245752E+00
  27   27   27     S    16  --   1.66507028E+02  1.57735269E+01 -5.41886054E-01  6.37190740E+00
  28   28   28     S    16  --   1.61830275E+02  1.58552903E+01  7.48750266E-02  6.40441175E+00
  29   29   29     S    16  --   1.38997210E+02  1.70732454E+01 -1.21102850E+00  7.00310470E+00
  30   30   30     S    16  --   1.42844116E+02  1.72566324E+01 -8.67853259E-01  7.01042718E+00
  31   31   31     S    16  --   1.56749293E+02  1.71459647E+01  2.15228706E-01  6.39082272E+00
  32   32   32     S    16  --   1.51608578E+02  1.57512728E+01 -3.13802826E-01  6.39955386E+00
  33   33   33     S    16  --   1.66950463E+02  1.70954410E+01  3.02818165E-01  6.95756743E+00
  34   34   34     S    16  --   1.75175881E+02  1.64466046E+01  3.71180637E-01  6.81741182E+00
  35   35   35     Cl   17  --   1.77374741E+02  1.71296543E+01  2.40629125E-02  7.67293159E+00
  36   36   36     Cl   17  --   1.77903598E+02  1.69997655E+01 -3.48056183E-01  7.64063063E+00
  37   37   37     Cl   17  --   1.72641519E+02  1.71096643E+01 -1.30109872E-04  7.63852563E+00
  38   38   38     Cl   17  --   1.77421110E+02  1.72469829E+01 -3.48224644E-01  7.63729512E+00
  39   39   39     Cl   17  --   1.73385301E+02  1.69291764E+01 -3.47602110E-01  7.67026262E+00
  40   40   40     Cl   17  --   1.74991899E+02  2.28117104E+01  5.20138807E-01  7.64830749E+00
  41   41   41     Cl   17  --   1.84008837E+02  1.67810485E+01  7.73204688E-02  7.64984615E+00
  42   42   42     Cl   17  --   1.74662000E+02  1.89436847E+01 -7.58637527E-01  7.64478283E+00
  43   43   43     Ti   22  --   6.16801728E+01  1.91487677E+01 -6.91563928E-02  1.02654653E+01
  44   44   44     Ti   22  --   6.06037932E+01  1.96594699E+01 -2.62666564E-01  1.02559812E+01
  45   45   45     Ti   22  --   6.26913755E+01  1.90793104E+01  9.08547733E-01  1.02018787E+01
  46   46   46     Ti   22  --   6.28240558E+01  2.06954059E+01 -1.56060361E-01  1.02056834E+01
  47   47   47     Ti   22  --   6.23830996E+01  1.96153669E+01 -1.56079685E-02  1.02747221E+01
  48   48   48     Ti   22  --   6.14511815E+01  1.96525208E+01 -3.78907667E-01  1.02774878E+01
  49   49   49     Ti   22  --   6.22961241E+01  1.98897615E+01  1.63848247E-01  1.02000056E+01
  50   50   50     Ti   22  --   6.24348538E+01  1.94847136E+01  6.18280286E-01  1.02027800E+01
  51   51   51     V    23  --   6.65670236E+01  2.05443885E+01  4.22720055E-01  1.15426176E+01
  52   52   52     V    23  --   7.25139885E+01  2.12851516E+01  5.31484383E-01  1.15649226E+01
  53   53   53     Nb   41  --   8.03976953E+01  3.76954565E+01  1.15886973E+00  1.11483858E+01
  54   54   54     Nb   41  --   8.14066346E+01  3.75803227E+01  8.87543928E-01  1.11567362E+01
  55   55   55     Ta   73  --   7.92626357E+01  7.83202748E+01  5.85725943E+00  1.09658659E+01
  56   56   56     Ta   73  --   8.03375662E+01  6.52905765E+01  1.07915958E+00  1.09985054E+01
------------------------------------------------------------------------------------------------
  Sum                            7.63314191E+03  1.12108265E+03 -1.42241774E-11  4.31999999E+02
```

critic2 took 9.8 s, reading the grids included, with 16 threads (AMD EPYC).

The error bar is the size of the change in each element's mean. It covers the settings, but neither the functional nor the choice of how to divide space.

| Element | First run (e) | Lighter settings (e) | ± |
| --- | --- | --- | --- |
| Ta | +2.030 | +2.018 | 0.012 |
| Ti | +1.765 | +1.764 | 0.000 |
| Nb | +1.849 | +1.847 | 0.002 |
| V | +1.442 | +1.446 | 0.004 |
| P | +0.779 | +0.804 | 0.024 |
| S | -0.660 | -0.661 | 0.001 |
| Cl | -0.649 | -0.650 | 0.001 |

Hirshfeld's rule divides space otherwise. It shares the density at each point among the atoms in proportion to their free, neutral densities, and usually gives smaller charges. Here it was applied to the smooth valence density of the first run.

```
* Integrated atomic properties
# Integrable properties 1 to 4
# Id   cp   ncp   Name  Z   mult     Volume            Pop             Lap          electrons
  1    1    1      P    15  --   1.39673167E+02  1.51192971E+01  6.66224837E-01  4.96209249E+00
  2    2    2      P    15  --   1.24239991E+02  1.47609911E+01  9.66535614E-01  4.85431079E+00
  3    3    3      S    16  --   1.48462439E+02  1.55926421E+01 -4.16788277E-01  6.03451985E+00
  4    4    4      S    16  --   1.54206875E+02  1.57614218E+01 -3.79518501E-01  6.01230189E+00
  5    5    5      S    16  --   1.11440052E+02  1.60403982E+01 -9.35691506E-01  6.17840840E+00
  6    6    6      S    16  --   1.25809916E+02  1.57518424E+01 -7.59185093E-01  6.16372808E+00
  7    7    7      S    16  --   1.40093556E+02  1.61444372E+01 -3.90619184E-01  6.03328510E+00
  8    8    8      S    16  --   1.39884139E+02  1.57205110E+01 -4.00607529E-01  6.01424911E+00
  9    9    9      S    16  --   1.32677246E+02  1.57475441E+01 -7.37062483E-01  6.19675736E+00
  10   10   10     S    16  --   1.42764720E+02  1.59492680E+01 -6.97033389E-01  6.09791066E+00
  11   11   11     S    16  --   1.48736825E+02  1.57026331E+01 -4.24530816E-01  6.03696842E+00
  12   12   12     S    16  --   1.46607957E+02  1.57371646E+01 -4.12431989E-01  6.01541171E+00
  13   13   13     S    16  --   1.09850966E+02  1.57369571E+01 -9.09679561E-01  6.16364461E+00
  14   14   14     S    16  --   1.10870475E+02  1.63216988E+01 -8.80485780E-01  6.15051882E+00
  15   15   15     S    16  --   1.40338368E+02  1.55373894E+01 -3.66099330E-01  6.03624243E+00
  16   16   16     S    16  --   1.39037018E+02  1.59367431E+01 -4.39342851E-01  6.01257566E+00
  17   17   17     S    16  --   1.44293062E+02  1.61611278E+01 -7.47482461E-01  6.19413541E+00
  18   18   18     S    16  --   1.41442355E+02  1.65827319E+01 -6.88614516E-01  6.08627363E+00
  19   19   19     S    16  --   1.53237165E+02  1.62284084E+01 -3.80499388E-01  6.02954622E+00
  20   20   20     S    16  --   1.50865476E+02  1.55552741E+01 -3.76541501E-01  6.01396568E+00
  21   21   21     S    16  --   1.12000617E+02  1.60463182E+01 -9.44296526E-01  6.17957369E+00
  22   22   22     S    16  --   1.11617317E+02  1.61889514E+01 -8.86268394E-01  6.07328849E+00
  23   23   23     S    16  --   1.43652155E+02  1.69107227E+01 -4.09127765E-01  6.03903756E+00
  24   24   24     S    16  --   1.41324306E+02  1.55667190E+01 -3.95972037E-01  6.01005537E+00
  25   25   25     S    16  --   1.45555748E+02  1.57573619E+01 -7.53326068E-01  6.21437554E+00
  26   26   26     S    16  --   1.47229816E+02  1.59430448E+01 -8.05835372E-01  6.11827352E+00
  27   27   27     S    16  --   1.53840877E+02  1.59904221E+01 -3.84368321E-01  6.03354394E+00
  28   28   28     S    16  --   1.48484183E+02  1.62118022E+01 -3.99350866E-01  6.00551844E+00
  29   29   29     S    16  --   1.10598978E+02  1.61338197E+01 -9.35207546E-01  6.16586254E+00
  30   30   30     S    16  --   1.13089987E+02  1.69818481E+01 -9.12584005E-01  6.16762572E+00
  31   31   31     S    16  --   1.44036410E+02  1.58839865E+01 -3.85416273E-01  6.04258440E+00
  32   32   32     S    16  --   1.37754117E+02  1.59663222E+01 -4.17541875E-01  6.00183466E+00
  33   33   33     S    16  --   1.34918189E+02  1.59613716E+01 -7.22323956E-01  6.16638444E+00
  34   34   34     S    16  --   1.45474684E+02  1.58077586E+01 -7.72952064E-01  6.10148760E+00
  35   35   35     Cl   17  --   1.42643152E+02  1.74447259E+01 -1.29928544E+00  7.06900264E+00
  36   36   36     Cl   17  --   1.46344110E+02  1.78310648E+01 -1.09119784E+00  7.07997366E+00
  37   37   37     Cl   17  --   1.40449748E+02  1.67022837E+01 -1.19158848E+00  7.08350088E+00
  38   38   38     Cl   17  --   1.46323220E+02  1.68774502E+01 -1.06875338E+00  7.07794103E+00
  39   39   39     Cl   17  --   1.40266729E+02  1.65571946E+01 -1.29940196E+00  7.05797379E+00
  40   40   40     Cl   17  --   1.43528560E+02  1.64944541E+01 -1.11923363E+00  7.07897475E+00
  41   41   41     Cl   17  --   1.50603030E+02  1.68306862E+01 -1.12576759E+00  7.10641377E+00
  42   42   42     Cl   17  --   1.43636543E+02  1.71417449E+01 -1.12405585E+00  7.07698335E+00
  43   43   43     Ti   22  --   1.23414139E+02  2.16189658E+01  2.02745362E+00  1.18225508E+01
  44   44   44     Ti   22  --   1.21081261E+02  2.10132904E+01  1.97412865E+00  1.18225232E+01
  45   45   45     Ti   22  --   1.35392672E+02  2.31923538E+01  2.27907304E+00  1.17520213E+01
  46   46   46     Ti   22  --   1.35736917E+02  2.08551109E+01  2.31710609E+00  1.17535369E+01
  47   47   47     Ti   22  --   1.25250984E+02  2.10526332E+01  2.06636068E+00  1.18250248E+01
  48   48   48     Ti   22  --   1.21302610E+02  2.11567528E+01  1.97875758E+00  1.18297849E+01
  49   49   49     Ti   22  --   1.36487455E+02  2.17016500E+01  2.30641451E+00  1.17552413E+01
  50   50   50     Ti   22  --   1.36855416E+02  2.11042431E+01  2.31209151E+00  1.17560635E+01
  51   51   51     V    23  --   1.26885750E+02  2.31521772E+01  1.65512463E+00  1.28920696E+01
  52   52   52     V    23  --   1.37139155E+02  2.21573978E+01  1.82088398E+00  1.29092176E+01
  53   53   53     Nb   41  --   1.31506425E+02  4.30642832E+01  1.57806152E+00  1.25661160E+01
  54   54   54     Nb   41  --   1.35028003E+02  3.92631223E+01  1.59960999E+00  1.25719159E+01
  55   55   55     Ta   73  --   1.39513857E+02  6.91413207E+01  1.61870670E+00  1.27486905E+01
  56   56   56     Ta   73  --   1.39643018E+02  7.19396382E+01  1.61953642E+00  1.27581875E+01
------------------------------------------------------------------------------------------------
  Sum                            7.63314191E+03  1.11773147E+03 -2.68334244E-11  4.32000000E+02
```

critic2 took 24.5 s, reading the grids included, with 16 threads (Intel(R) Xeon(R) Processor).

| Element | Valence | Mean N | Hirshfeld charge (e) | Bader charge (e) |
| --- | --- | --- | --- | --- |
| Ta | 13 | 12.753 | +0.247 | +2.030 |
| Ti | 12 | 11.790 | +0.210 | +1.765 |
| Nb | 13 | 12.569 | +0.431 | +1.849 |
| V | 13 | 12.901 | +0.099 | +1.442 |
| P | 5 | 4.908 | +0.092 | +0.779 |
| S | 6 | 6.087 | -0.087 | -0.660 |
| Cl | 7 | 7.079 | -0.079 | -0.649 |

The nominal charges are oxidation states that were assumed with the composition, and not calculated, so they need not be this structure's. Against them the mean Bader charges are Ta +2.03 for +5 (41%), Ti +1.76 for +4 (44%), Nb +1.85 for +5 (37%), V +1.44 for +5 (29%), P +0.78 for +5 (16%), S -0.66 for -2 (33%) and Cl -0.65 for -1 (65%).

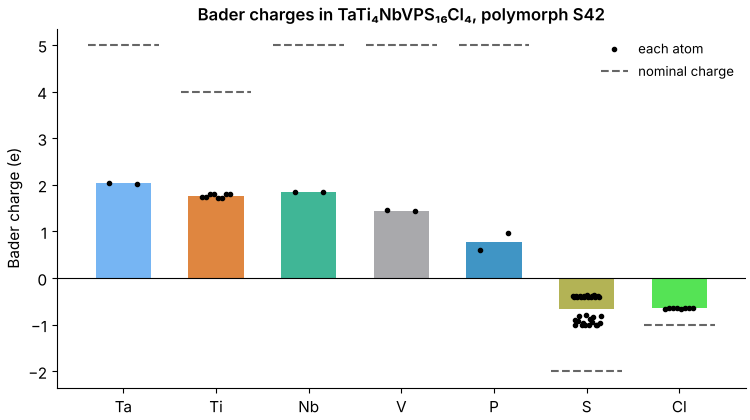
The Bader charge of each atom (dots) and each element's mean (bars), with the assumed nominal charges (dashed).

Neighbours are pairs with no third atom in the sphere that they span, and within 1.2 times either atom's nearest distance, with each distance scaled by the two covalent radii. A contact with under a fifth of the density of the densest one between the same elements is left out, as is one whose line dips twice. Along each pair's straight line the density of all electrons was interpolated, and its least value found. That lies close to the bond critical point of an unbent bond. It is low where closed shells touch, and higher where electrons are shared. Its place divides the distance into two radii.

| Pair | Distance (Å) | In the cell | Least density (e/Å³) | First radius (Å) | Second radius (Å) |
| --- | --- | --- | --- | --- | --- |
| S25–S29 | 2.029 | 1 | 1.034 | 1.01 | 1.01 |
| S17–S21 | 2.030 | 1 | 1.031 | 1.01 | 1.01 |
| S13–S9 | 2.034 | 1 | 1.023 | 1.02 | 1.02 |
| S1–S5 | 2.035 | 1 | 1.021 | 1.02 | 1.02 |
| S18–S22 | 2.043 | 1 | 1.005 | 1.02 | 1.02 |
| S10–S14 | 2.044 | 1 | 1.003 | 1.02 | 1.02 |
| S2–S6 | 2.047 | 1 | 0.997 | 1.02 | 1.02 |
| S26–S30 | 2.051 | 1 | 0.991 | 1.03 | 1.03 |
| P1–S8 | 2.076 | 1 | 0.903 | 0.85 | 1.22 |
| P1–S16 | 2.099 | 1 | 0.868 | 0.88 | 1.22 |
| P2–S24 | 2.105 | 1 | 0.909 | 0.91 | 1.20 |
| P2–S32 | 2.138 | 1 | 0.865 | 0.94 | 1.20 |
| P2–S20 | 2.207 | 1 | 0.749 | 0.97 | 1.24 |
| Ta1–S4 | 2.454 | 1 | 0.579 | 1.18 | 1.28 |
| Ta2–S20 | 2.483 | 1 | 0.532 | 1.19 | 1.29 |
| Ta1–S12 | 2.497 | 1 | 0.528 | 1.20 | 1.30 |
| Ta2–S28 | 2.503 | 1 | 0.518 | 1.20 | 1.30 |
| Ta2–S30 | 2.506 | 1 | 0.502 | 1.20 | 1.30 |
| Ta2–S26 | 2.510 | 1 | 0.500 | 1.20 | 1.31 |
| Ta1–S2 | 2.514 | 1 | 0.499 | 1.21 | 1.31 |
| Ta1–S10 | 2.519 | 1 | 0.496 | 1.21 | 1.31 |
| Ta1–S6 | 2.523 | 1 | 0.488 | 1.21 | 1.31 |
| Ta2–S18 | 2.523 | 1 | 0.489 | 1.21 | 1.31 |
| Ta2–S22 | 2.531 | 1 | 0.481 | 1.21 | 1.32 |
| Ta1–S14 | 2.535 | 1 | 0.477 | 1.22 | 1.32 |
| Ta1–S11 | 2.580 | 1 | 0.434 | 1.24 | 1.34 |
| Ta1–S16 | 2.596 | 1 | 0.444 | 1.25 | 1.35 |
| Ta2–S32 | 2.608 | 1 | 0.435 | 1.25 | 1.36 |
| Ta2–S27 | 2.614 | 1 | 0.410 | 1.23 | 1.39 |
| Nb2–S19 | 2.492 | 1 | 0.508 | 1.20 | 1.30 |
| Nb1–S3 | 2.499 | 1 | 0.502 | 1.20 | 1.30 |
| Nb1–S11 | 2.507 | 1 | 0.493 | 1.20 | 1.30 |
| Nb2–S27 | 2.507 | 1 | 0.493 | 1.20 | 1.30 |
| Nb1–S5 | 2.522 | 1 | 0.470 | 1.21 | 1.31 |
| Nb1–S13 | 2.526 | 1 | 0.466 | 1.21 | 1.31 |
| Nb1–S1 | 2.526 | 1 | 0.468 | 1.21 | 1.31 |
| Nb1–S9 | 2.529 | 1 | 0.466 | 1.21 | 1.32 |
| Nb2–S21 | 2.533 | 1 | 0.459 | 1.22 | 1.32 |
| Nb2–S17 | 2.538 | 1 | 0.455 | 1.22 | 1.32 |
| Nb2–S29 | 2.541 | 1 | 0.452 | 1.22 | 1.32 |
| Nb2–S25 | 2.543 | 1 | 0.450 | 1.22 | 1.32 |
| Nb1–S12 | 2.589 | 1 | 0.429 | 1.24 | 1.35 |
| Nb1–S7 | 2.619 | 1 | 0.395 | 1.26 | 1.36 |
| Nb2–S23 | 2.628 | 1 | 0.391 | 1.26 | 1.37 |
| Nb2–S28 | 2.633 | 1 | 0.390 | 1.24 | 1.40 |
| V1–P1 | 2.454 | 1 | 0.427 | 1.15 | 1.30 |
| Ti8–S31 | 2.311 | 1 | 0.564 | 1.06 | 1.25 |
| Ti7–S31 | 2.314 | 1 | 0.560 | 1.06 | 1.25 |
| Ti3–S7 | 2.338 | 1 | 0.545 | 1.08 | 1.26 |
| Ti4–S15 | 2.339 | 1 | 0.540 | 1.08 | 1.26 |
| Ti4–S7 | 2.342 | 1 | 0.541 | 1.08 | 1.26 |
| Ti3–S15 | 2.343 | 1 | 0.536 | 1.08 | 1.27 |
| Ti7–S23 | 2.365 | 1 | 0.521 | 1.09 | 1.28 |
| Ti8–S23 | 2.369 | 1 | 0.515 | 1.09 | 1.28 |
| Ti1–S3 | 2.457 | 1 | 0.420 | 1.11 | 1.35 |
| Ti1–S11 | 2.463 | 1 | 0.414 | 1.11 | 1.35 |
| Ti2–S4 | 2.465 | 1 | 0.424 | 1.11 | 1.36 |
| Ti6–S20 | 2.465 | 1 | 0.407 | 1.11 | 1.36 |
| Ti5–S19 | 2.475 | 1 | 0.406 | 1.11 | 1.36 |
| Ti3–S3 | 2.482 | 1 | 0.406 | 1.12 | 1.37 |
| Ti5–S21 | 2.485 | 1 | 0.392 | 1.12 | 1.37 |
| Ti5–S17 | 2.485 | 1 | 0.393 | 1.12 | 1.37 |
| Ti6–S26 | 2.485 | 1 | 0.390 | 1.12 | 1.37 |
| Ti6–S30 | 2.485 | 1 | 0.388 | 1.12 | 1.37 |
| Ti1–S5 | 2.489 | 1 | 0.387 | 1.12 | 1.37 |
| Ti2–S12 | 2.493 | 1 | 0.394 | 1.12 | 1.37 |
| Ti2–S2 | 2.493 | 1 | 0.386 | 1.12 | 1.37 |
| Ti2–S10 | 2.493 | 1 | 0.388 | 1.12 | 1.37 |
| Ti5–S25 | 2.493 | 1 | 0.387 | 1.12 | 1.37 |
| Ti7–S19 | 2.493 | 1 | 0.391 | 1.12 | 1.37 |
| Ti1–S13 | 2.494 | 1 | 0.384 | 1.12 | 1.37 |
| Ti5–S27 | 2.496 | 1 | 0.387 | 1.12 | 1.37 |
| Ti5–S29 | 2.496 | 1 | 0.384 | 1.12 | 1.37 |
| Ti6–S18 | 2.502 | 1 | 0.378 | 1.13 | 1.38 |
| Ti2–S6 | 2.505 | 1 | 0.373 | 1.13 | 1.38 |
| Ti6–S28 | 2.507 | 1 | 0.380 | 1.13 | 1.38 |
| Ti4–S11 | 2.511 | 1 | 0.373 | 1.13 | 1.38 |
| Ti1–S1 | 2.514 | 1 | 0.368 | 1.13 | 1.38 |
| Ti2–S14 | 2.516 | 1 | 0.365 | 1.13 | 1.38 |
| Ti1–S9 | 2.517 | 1 | 0.366 | 1.13 | 1.38 |
| Ti8–S27 | 2.520 | 1 | 0.363 | 1.13 | 1.39 |
| Ti6–S22 | 2.521 | 1 | 0.361 | 1.13 | 1.39 |
| Ti1–S4 | 2.553 | 1 | 0.365 | 1.15 | 1.40 |
| Ti2–S3 | 2.596 | 1 | 0.302 | 1.17 | 1.43 |
| Ti2–S8 | 2.607 | 1 | 0.318 | 1.17 | 1.43 |
| Ti6–S19 | 2.642 | 1 | 0.276 | 1.16 | 1.48 |
| Ti6–S24 | 2.643 | 1 | 0.294 | 1.16 | 1.48 |
| Ti5–S20 | 2.686 | 1 | 0.230 | 1.18 | 1.50 |
| V1–S8 | 2.428 | 1 | 0.405 | 1.07 | 1.36 |
| V1–S16 | 2.437 | 1 | 0.395 | 1.07 | 1.36 |
| V2–S15 | 2.452 | 1 | 0.356 | 1.08 | 1.37 |
| V1–S31 | 2.471 | 1 | 0.343 | 1.09 | 1.38 |
| V2–S28 | 2.487 | 1 | 0.338 | 1.09 | 1.39 |
| V2–S24 | 2.519 | 1 | 0.330 | 1.08 | 1.44 |
| V1–S12 | 2.522 | 1 | 0.315 | 1.11 | 1.41 |
| V2–S32 | 2.530 | 1 | 0.321 | 1.09 | 1.44 |
| Ti8–Cl4 | 2.332 | 1 | 0.486 | 1.07 | 1.26 |
| Ti7–Cl2 | 2.340 | 1 | 0.478 | 1.08 | 1.26 |
| Ti4–Cl8 | 2.354 | 1 | 0.463 | 1.08 | 1.27 |
| Ti3–Cl6 | 2.368 | 1 | 0.450 | 1.09 | 1.28 |
| Ti8–Cl7 | 2.466 | 1 | 0.361 | 1.11 | 1.36 |
| Ti7–Cl7 | 2.478 | 1 | 0.352 | 1.12 | 1.36 |
| Ti4–Cl3 | 2.481 | 1 | 0.346 | 1.12 | 1.36 |
| Ti3–Cl3 | 2.493 | 1 | 0.337 | 1.12 | 1.37 |
| Ti3–Cl1 | 2.560 | 1 | 0.289 | 1.15 | 1.41 |
| Ti4–Cl1 | 2.562 | 1 | 0.287 | 1.15 | 1.41 |
| Ti7–Cl5 | 2.570 | 1 | 0.280 | 1.16 | 1.41 |
| Ti8–Cl5 | 2.571 | 1 | 0.279 | 1.16 | 1.41 |
| Ti5–Cl5 | 2.681 | 1 | 0.210 | 1.18 | 1.50 |
| Ti1–Cl1 | 2.793 | 1 | 0.159 | 1.23 | 1.56 |
| V1–Cl2 | 2.458 | 1 | 0.318 | 1.08 | 1.38 |
| V1–Cl4 | 2.459 | 1 | 0.318 | 1.08 | 1.38 |
| V2–Cl8 | 2.471 | 1 | 0.301 | 1.09 | 1.38 |
| V2–Cl6 | 2.472 | 1 | 0.300 | 1.09 | 1.38 |
| Ti3–Ti4 | 3.018 | 1 | 0.221 | 1.51 | 1.51 |
| Ti7–Ti8 | 3.030 | 1 | 0.221 | 1.51 | 1.51 |
| Ta2–Ti6 | 3.360 | 1 | 0.155 | 1.92 | 1.44 |
| Ta1–Ti2 | 3.381 | 1 | 0.156 | 1.96 | 1.42 |
| Ta1–Ti2 | 3.423 | 1 | 0.146 | 1.99 | 1.44 |
| Ta2–Ti6 | 3.444 | 1 | 0.152 | 2.00 | 1.45 |
| Ti5–Nb2 | 3.374 | 1 | 0.156 | 1.48 | 1.89 |
| Ti1–Nb1 | 3.390 | 1 | 0.152 | 1.46 | 1.93 |
| Ti1–Nb1 | 3.414 | 1 | 0.149 | 1.47 | 1.95 |
| Ti5–Nb2 | 3.430 | 1 | 0.148 | 1.47 | 1.96 |
| Ti8–V1 | 3.201 | 1 | 0.151 | 1.54 | 1.66 |
| Ti7–V1 | 3.211 | 1 | 0.149 | 1.54 | 1.67 |
| Ti4–V2 | 3.253 | 1 | 0.148 | 1.56 | 1.69 |
| Ti3–V2 | 3.271 | 1 | 0.146 | 1.57 | 1.70 |

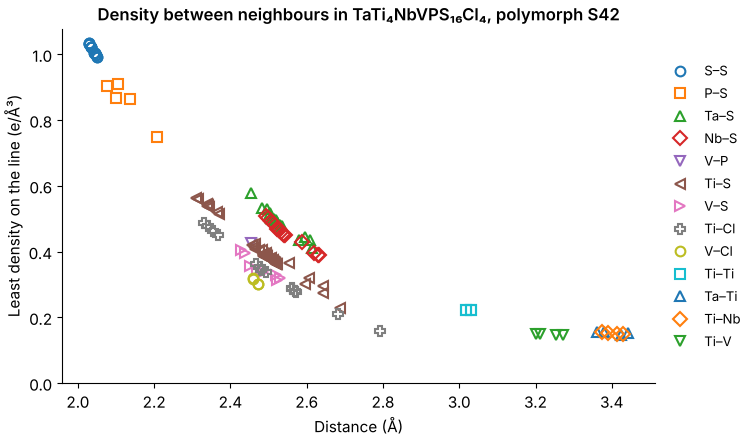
The least electron density on the straight line between each pair of neighbours, against their distance.

This is the density in e/Å³ along the densest contact of each pair of elements, against the share of the way from the first atom to the second.

| Share | S–S, 2.03 Å | P–S, 2.11 Å | Ta–S, 2.45 Å | Nb–S, 2.49 Å | V–P, 2.45 Å | Ti–S, 2.31 Å | V–S, 2.43 Å | Ti–Cl, 2.33 Å | V–Cl, 2.46 Å | Ti–Ti, 3.02 Å | Ta–Ti, 3.38 Å | Ti–Nb, 3.37 Å | Ti–V, 3.20 Å |
| --- | --- | --- | --- | --- | --- | --- | --- | --- | --- | --- | --- | --- | --- |
| 0.15 | 15.9 | 15 | 38.4 | 14.3 | 12.3 | 10.5 | 11 | 10.5 | 11 | 7.76 | 10.6 | 5.81 | 6.47 |
| 0.20 | 4.08 | 4 | 12 | 6.2 | 7.13 | 7.08 | 6.45 | 7.07 | 6.32 | 3.52 | 3.64 | 2.14 | 2.59 |
| 0.25 | 1.73 | 1.51 | 5.44 | 3.73 | 3.42 | 3.93 | 3.04 | 3.85 | 2.91 | 1.4 | 1.27 | 0.726 | 0.912 |
| 0.30 | 1.31 | 1.03 | 2.62 | 2.05 | 1.59 | 2 | 1.36 | 1.91 | 1.26 | 0.592 | 0.501 | 0.299 | 0.358 |
| 0.35 | 1.19 | 0.94 | 1.33 | 1.12 | 0.816 | 1.07 | 0.678 | 0.972 | 0.587 | 0.33 | 0.269 | 0.186 | 0.203 |
| 0.40 | 1.11 | 0.914 | 0.793 | 0.683 | 0.522 | 0.682 | 0.445 | 0.591 | 0.357 | 0.25 | 0.199 | 0.159 | 0.162 |
| 0.45 | 1.05 | 0.911 | 0.607 | 0.528 | 0.434 | 0.568 | 0.406 | 0.487 | 0.32 | 0.227 | 0.175 | 0.156 | 0.152 |
| 0.50 | 1.03 | 0.936 | 0.583 | 0.515 | 0.435 | 0.59 | 0.456 | 0.527 | 0.376 | 0.221 | 0.165 | 0.161 | 0.151 |
| 0.55 | 1.05 | 0.997 | 0.652 | 0.588 | 0.481 | 0.69 | 0.563 | 0.661 | 0.501 | 0.227 | 0.157 | 0.171 | 0.156 |
| 0.60 | 1.11 | 1.09 | 0.788 | 0.727 | 0.557 | 0.846 | 0.721 | 0.882 | 0.704 | 0.25 | 0.157 | 0.198 | 0.174 |
| 0.65 | 1.2 | 1.21 | 0.974 | 0.922 | 0.649 | 1.04 | 0.926 | 1.19 | 1 | 0.33 | 0.178 | 0.279 | 0.229 |
| 0.70 | 1.32 | 1.35 | 1.19 | 1.15 | 0.751 | 1.25 | 1.16 | 1.58 | 1.4 | 0.592 | 0.281 | 0.521 | 0.407 |
| 0.75 | 1.74 | 1.66 | 1.41 | 1.39 | 0.931 | 1.49 | 1.4 | 1.97 | 1.83 | 1.39 | 0.688 | 1.23 | 1 |
| 0.80 | 4.09 | 3.47 | 2 | 1.92 | 1.87 | 2.4 | 2.04 | 2.59 | 2.34 | 3.52 | 2.06 | 2.98 | 2.84 |
| 0.85 | 15.9 | 13.6 | 6.57 | 6.09 | 7.62 | 8.78 | 6.91 | 7.35 | 5.72 | 7.74 | 5.67 | 6.13 | 7.56 |

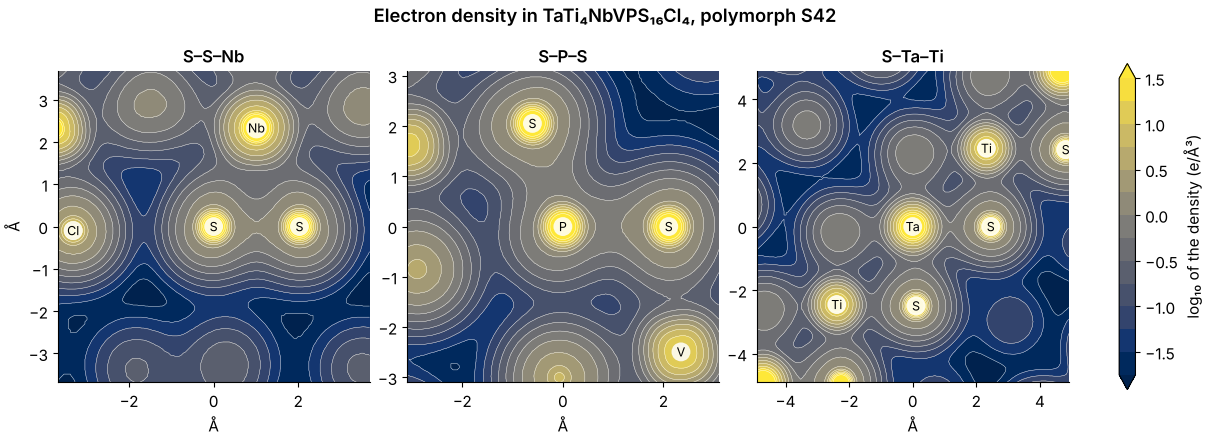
The density of all electrons in planes through S–S–Nb, S–P–S and S–Ta–Ti, with contours a quarter of a decade apart. Atoms within 0.35 Å of a plane are labelled.

The electron localisation function, ELF, is near 1 where electrons pair, 0.5 in a uniform gas, and near 0 between closed shells. It was found from the smooth valence orbitals, as the mean of the two spins', on a grid of 42×64×96 points, so it is only qualitative near a nucleus, and means nothing inside the cores. These are its values along the same lines.

| Share | S–S | P–S | Ta–S | Nb–S | V–P | Ti–S | V–S | Ti–Cl | V–Cl | Ti–Ti | Ta–Ti | Ti–Nb | Ti–V |
| --- | --- | --- | --- | --- | --- | --- | --- | --- | --- | --- | --- | --- | --- |
| 0.25 | 0.45 | 0.67 | 0.81 | 0.81 | 0.72 | 0.76 | 0.61 | 0.81 | 0.63 | 0.57 | 0.45 | 0.30 | 0.38 |
| 0.30 | 0.61 | 0.80 | 0.68 | 0.69 | 0.51 | 0.59 | 0.38 | 0.66 | 0.40 | 0.26 | 0.15 | 0.08 | 0.10 |
| 0.35 | 0.71 | 0.85 | 0.44 | 0.45 | 0.28 | 0.35 | 0.15 | 0.36 | 0.14 | 0.15 | 0.09 | 0.06 | 0.05 |
| 0.40 | 0.75 | 0.87 | 0.28 | 0.27 | 0.20 | 0.22 | 0.10 | 0.18 | 0.07 | 0.18 | 0.11 | 0.10 | 0.08 |
| 0.45 | 0.77 | 0.86 | 0.32 | 0.28 | 0.27 | 0.28 | 0.21 | 0.21 | 0.13 | 0.28 | 0.15 | 0.16 | 0.14 |
| 0.50 | 0.77 | 0.85 | 0.52 | 0.46 | 0.44 | 0.49 | 0.48 | 0.43 | 0.39 | 0.34 | 0.17 | 0.17 | 0.18 |
| 0.55 | 0.77 | 0.85 | 0.73 | 0.70 | 0.60 | 0.71 | 0.73 | 0.69 | 0.70 | 0.28 | 0.15 | 0.15 | 0.16 |
| 0.60 | 0.76 | 0.84 | 0.84 | 0.83 | 0.69 | 0.81 | 0.83 | 0.82 | 0.83 | 0.18 | 0.09 | 0.11 | 0.12 |
| 0.65 | 0.72 | 0.81 | 0.87 | 0.88 | 0.71 | 0.84 | 0.85 | 0.86 | 0.87 | 0.14 | 0.05 | 0.11 | 0.10 |
| 0.70 | 0.62 | 0.74 | 0.86 | 0.87 | 0.67 | 0.82 | 0.84 | 0.85 | 0.87 | 0.27 | 0.07 | 0.25 | 0.15 |
| 0.75 | 0.47 | 0.61 | 0.80 | 0.82 | 0.54 | 0.74 | 0.78 | 0.81 | 0.84 | 0.56 | 0.27 | 0.57 | 0.42 |

| Pair | Mean ELF where the density is least |
| --- | --- |
| S–S | 0.77 |
| P–S | 0.83 |
| Ta–S | 0.38 |
| Nb–S | 0.33 |
| V–P | 0.33 |
| Ti–S | 0.26 |
| V–S | 0.16 |
| Ti–Cl | 0.16 |
| V–Cl | 0.10 |
| Ti–Ti | 0.34 |
| Ta–Ti | 0.12 |
| Ti–Nb | 0.13 |
| Ti–V | 0.17 |

Its maxima above 0.6 that lie over 0.45 Å from every nucleus mark bonding pairs, lone pairs, or the closed outer shell of an anion or a cation. One this close to a heavy atom can lie inside its core. In a void with almost no density the function is unreliable. Those over 0.5 Å beyond the nearest atom's covalent radius aren't listed. This is the highest beside each site.

| Nearest site | ELF | Fractional position | Distance (Å) | Next nearest | Its distance (Å) |
| --- | --- | --- | --- | --- | --- |
| P2 | 0.98 | 0.500 0.734 0.177 | 0.83 | Cl3 | 2.39 |
| P1 | 0.96 | 0.000 0.516 0.573 | 0.80 | S7 | 2.51 |
| S29 | 0.95 | 0.238 0.328 0.219 | 0.84 | S25 | 2.48 |
| S13 | 0.95 | 0.238 0.844 0.719 | 0.86 | S9 | 2.56 |
| S21 | 0.95 | 0.738 0.328 0.219 | 0.82 | S17 | 2.48 |
| S2 | 0.95 | 0.476 0.406 0.365 | 0.86 | S6 | 2.58 |
| S30 | 0.95 | 0.000 0.672 0.781 | 0.87 | S26 | 2.53 |
| S5 | 0.95 | 0.738 0.844 0.719 | 0.85 | S1 | 2.56 |
| S18 | 0.95 | 0.476 0.891 0.854 | 0.78 | S22 | 2.49 |
| S10 | 0.95 | 0.000 0.406 0.365 | 0.87 | S14 | 2.63 |
| S22 | 0.95 | 0.476 0.672 0.781 | 0.88 | S18 | 2.50 |
| S25 | 0.95 | 0.238 0.094 0.146 | 0.86 | S29 | 2.63 |
| S26 | 0.95 | 0.000 0.906 0.854 | 0.89 | S30 | 2.63 |
| S17 | 0.95 | 0.738 0.094 0.146 | 0.84 | S21 | 2.62 |
| S1 | 0.95 | 0.738 0.609 0.646 | 0.82 | S5 | 2.55 |
| S9 | 0.95 | 0.238 0.609 0.646 | 0.83 | S13 | 2.55 |
| S6 | 0.95 | 0.476 0.172 0.292 | 0.78 | S2 | 2.54 |
| S14 | 0.95 | 0.000 0.172 0.292 | 0.78 | S10 | 2.49 |
| S16 | 0.94 | 0.333 0.375 0.583 | 0.85 | P1 | 2.42 |
| S32 | 0.94 | 0.262 0.906 0.042 | 0.81 | P2 | 2.56 |
| S8 | 0.94 | 0.643 0.375 0.583 | 0.90 | P1 | 2.47 |
| S24 | 0.94 | 0.738 0.922 0.052 | 0.90 | P2 | 2.62 |
| S4 | 0.93 | 0.500 0.109 0.604 | 0.79 | S8 | 2.82 |
| S20 | 0.93 | 0.500 0.500 0.073 | 0.86 | Ti5 | 1.91 |
| S12 | 0.93 | 0.000 0.109 0.604 | 0.79 | V1 | 1.78 |
| S28 | 0.93 | 0.000 0.609 0.104 | 0.86 | V2 | 1.68 |
| S31 | 0.93 | 0.000 0.484 0.750 | 0.91 | S30 | 2.47 |
| S23 | 0.93 | 0.000 0.078 0.969 | 0.88 | Ti8 | 2.99 |
| S15 | 0.92 | 0.000 0.984 0.229 | 0.91 | S14 | 2.77 |
| S19 | 0.92 | 0.738 0.500 0.938 | 0.81 | Ti6 | 1.85 |
| S3 | 0.92 | 0.738 0.016 0.438 | 0.91 | Ti2 | 1.72 |
| S11 | 0.92 | 0.238 0.891 0.396 | 0.93 | Ti4 | 1.63 |
| S27 | 0.92 | 0.262 0.375 0.906 | 0.88 | Ti8 | 1.67 |
| Cl1 | 0.91 | 0.500 0.594 0.448 | 0.79 | S2 | 2.97 |
| Cl5 | 0.91 | 0.500 0.094 0.958 | 0.72 | Ti7 | 3.01 |
| S7 | 0.91 | 0.000 0.594 0.458 | 0.85 | P1 | 2.34 |
| Cl2 | 0.91 | 0.643 0.094 0.740 | 0.80 | Ti7 | 2.75 |
| Cl7 | 0.91 | 0.500 0.391 0.719 | 0.78 | Ti7 | 2.91 |
| Cl4 | 0.91 | 0.333 0.078 0.740 | 0.77 | Ti8 | 2.84 |
| Cl3 | 0.90 | 0.500 0.969 0.250 | 0.77 | S6 | 2.71 |
| Cl8 | 0.90 | 0.333 0.578 0.250 | 0.75 | P2 | 2.72 |
| Cl6 | 0.90 | 0.786 0.531 0.281 | 0.80 | Ti3 | 2.85 |
| Ta1 | 0.85 | 0.214 0.188 0.479 | 0.46 | S16 | 2.21 |
| Ta2 | 0.85 | 0.286 0.688 0.969 | 0.47 | S20 | 2.18 |
| Nb2 | 0.85 | 0.929 0.297 0.042 | 0.57 | S17 | 2.12 |
| Nb1 | 0.85 | 0.929 0.859 0.562 | 0.54 | S5 | 2.07 |
| Ti4 | 0.85 | 0.214 0.812 0.354 | 0.50 | S11 | 2.03 |
| Ti8 | 0.85 | 0.214 0.297 0.865 | 0.52 | S27 | 2.00 |
| Ti7 | 0.85 | 0.786 0.297 0.865 | 0.51 | S19 | 2.01 |
| Ti3 | 0.85 | 0.786 0.812 0.354 | 0.49 | S3 | 2.04 |
| Ti5 | 0.84 | 0.548 0.297 0.042 | 0.51 | S17 | 2.15 |
| Ti1 | 0.84 | 0.548 0.875 0.552 | 0.50 | S3 | 2.17 |
| Ti6 | 0.83 | 0.690 0.641 0.948 | 0.51 | S20 | 2.16 |
| Ti2 | 0.83 | 0.786 0.188 0.479 | 0.52 | S12 | 2.14 |
| V2 | 0.82 | 0.000 0.719 0.198 | 0.52 | Cl8 | 2.15 |
| V1 | 0.81 | 0.929 0.250 0.677 | 0.49 | S8 | 2.16 |

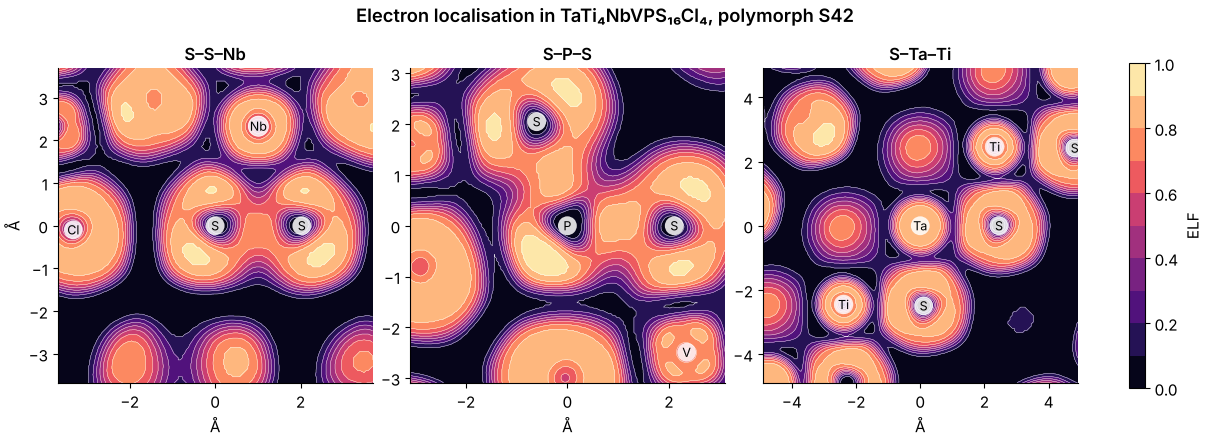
The electron localisation function of the valence electrons in planes through S–S–Nb, S–P–S and S–Ta–Ti. Atoms within 0.35 Å of a plane are labelled, and values inside their cores mean nothing. Any specks or ragged edges where the density is low are numerical noise.

VASP averages an electron's electrostatic energy in the smooth density over a small sphere round each nucleus. Between atoms of one element, a lower energy tends to bind the core electrons more tightly. It isn't a core level, which also feels exchange and correlation, and the true shape of the atom's own shells inside its sphere. So calculated core levels can split by more or less. These are VASP's values in eV, with the atoms in order of atomic number.

```
 average (electrostatic) potential at core
       1-132.3161       2-133.2323       3-139.8526       4-139.8500       5-138.8449
       6-138.3895       7-139.8970       8-139.8627       9-138.7978      10-138.7466
      11-139.8321      12-139.8247      13-139.0041      14-138.8586      15-139.8787
      16-139.8335      17-138.6812      18-138.8903      19-139.9344      20-139.8765
      21-138.8918      22-139.5836      23-140.0031      24-139.9108      25-138.6165
      26-138.8616      27-139.9006      28-139.9203      29-139.0445      30-138.9343
      31-139.9695      32-140.0292      33-138.8242      34-139.0433      35-148.7261
      36-148.5525      37-148.6722      38-148.5858      39-148.8102      40-148.7518
      41-148.2528      42-148.7821      43-104.2783      44-104.2117      45-104.5310
      46-104.5261      47-104.4241      48-104.3062      49-104.4164      50-104.4177
      51-100.0947      52 -99.7461      53-110.1099      54-110.1485      55 -95.7060
      56 -95.8272
```

| Site | Energy at the core (eV) | Below the element's mean (eV) | Madelung potential of the Bader charges (V) | Of the nominal charges (V) |
| --- | --- | --- | --- | --- |
| Ta1 | -95.706 | -0.06 | -15.33 | -42.94 |
| Ta2 | -95.827 | +0.06 | -14.73 | -41.47 |
| Ti1 | -104.278 | -0.11 | -12.76 | -36.03 |
| Ti2 | -104.212 | -0.18 | -13.62 | -37.36 |
| Ti3 | -104.531 | +0.14 | -12.76 | -18.11 |
| Ti4 | -104.526 | +0.14 | -12.70 | -17.89 |
| Ti5 | -104.424 | +0.04 | -12.64 | -36.70 |
| Ti6 | -104.306 | -0.08 | -13.05 | -35.81 |
| Ti7 | -104.416 | +0.03 | -13.92 | -24.34 |
| Ti8 | -104.418 | +0.03 | -13.87 | -24.18 |
| Nb1 | -110.110 | -0.02 | -13.16 | -40.16 |
| Nb2 | -110.148 | +0.02 | -13.32 | -42.28 |
| V1 | -100.095 | +0.17 | -12.06 | -23.42 |
| V2 | -99.746 | -0.17 | -10.95 | -22.37 |
| P1 | -132.316 | -0.46 | -6.83 | -28.15 |
| P2 | -133.232 | +0.46 | -8.72 | -25.96 |
| S1 | -139.853 | +0.47 | +3.67 | +11.49 |
| S2 | -139.850 | +0.46 | +3.21 | +7.96 |
| S3 | -138.845 | -0.54 | +13.39 | +28.14 |
| S4 | -138.389 | -1.00 | +9.23 | +20.03 |
| S5 | -139.897 | +0.51 | +2.91 | +3.17 |
| S6 | -139.863 | +0.48 | +3.64 | +3.52 |
| S7 | -138.798 | -0.59 | +11.76 | +34.13 |
| S8 | -138.747 | -0.64 | +6.56 | +31.52 |
| S9 | -139.832 | +0.44 | +3.70 | +11.51 |
| S10 | -139.825 | +0.44 | +3.87 | +11.47 |
| S11 | -139.004 | -0.38 | +13.70 | +29.18 |
| S12 | -138.859 | -0.53 | +11.68 | +28.70 |
| S13 | -139.879 | +0.49 | +2.97 | +3.47 |
| S14 | -139.833 | +0.45 | +3.70 | +4.41 |
| S15 | -138.681 | -0.71 | +11.24 | +30.12 |
| S16 | -138.890 | -0.50 | +6.83 | +32.42 |
| S17 | -139.934 | +0.55 | +2.94 | +5.43 |
| S18 | -139.876 | +0.49 | +3.02 | +4.85 |
| S19 | -138.892 | -0.50 | +12.88 | +26.72 |
| S20 | -139.584 | +0.20 | +11.57 | +33.79 |
| S21 | -140.003 | +0.62 | +3.55 | +5.35 |
| S22 | -139.911 | +0.52 | +3.27 | +2.86 |
| S23 | -138.617 | -0.77 | +10.37 | +22.82 |
| S24 | -138.862 | -0.53 | +7.70 | +29.78 |
| S25 | -139.901 | +0.51 | +2.98 | +5.46 |
| S26 | -139.920 | +0.53 | +3.15 | +4.97 |
| S27 | -139.044 | -0.34 | +13.15 | +27.62 |
| S28 | -138.934 | -0.45 | +12.70 | +32.68 |
| S29 | -139.970 | +0.58 | +3.55 | +5.59 |
| S30 | -140.029 | +0.64 | +3.57 | +3.97 |
| S31 | -138.824 | -0.56 | +10.94 | +32.29 |
| S32 | -139.043 | -0.34 | +7.92 | +30.69 |
| Cl1 | -148.726 | +0.08 | +7.68 | +19.08 |
| Cl2 | -148.553 | -0.09 | +5.07 | +12.76 |
| Cl3 | -148.672 | +0.03 | +6.92 | +19.09 |
| Cl4 | -148.586 | -0.06 | +5.14 | +13.01 |
| Cl5 | -148.810 | +0.17 | +6.85 | +11.98 |
| Cl6 | -148.752 | +0.11 | +7.17 | +24.10 |
| Cl7 | -148.253 | -0.39 | +5.43 | +13.63 |
| Cl8 | -148.782 | +0.14 | +7.23 | +24.26 |

The Madelung potentials are Ewald sums over point charges at the other nuclei. A higher one binds electrons more tightly, but it leaves out the atom's own charge and the shapes of its neighbours, so it need not follow small shifts. Their energy, E = ½ Σ qV, is -4.98 eV per atom with the Bader charges and -31.48 with the nominal ones.

## Thermal expansion and heat capacity of polymorph S42

The phonons here are calculated in the learned interatomic potential that was used for the structure search.

A harmonic crystal doesn't expand. A real one does because its frequencies change with strain, so that straining it can lower the phonons' free energy at the cost of some elastic energy. Two routes are taken. The first expands to first order about the static structure, which gives every direction. The second finds the least of the free energy over several volumes, which also gives the bulk modulus against temperature, but it keeps the static shape of the cell at each volume. Neither includes the change of frequency that the phonons' own amplitudes bring.

### Polymorph S42

The structure (P1, 56 atoms) was taken from DFT and relaxed again in the learned potential, since phonons need a structure at rest in the forces that are used. Its volume went from 20.198 to 19.806 Å³ per atom, a change of −1.9%, and the furthest that an atom moved within the cell was 0.075 Å. The conventional cell is then a = 6.778, b = 10.467 and c = 15.795 Å, with α = 81.8°, β = 90.0° and γ = 90.0°.

The force constants come from moving each of the 56 atoms of the primitive cell by ±0.02 Å along three axes, in a supercell of 2072 atoms whose shortest repeat is 36.5 Å. On a mesh of 10×6×4 wave vectors, which avoids Γ, the frequencies reach 17.08 THz and average 7.54 THz. The lowest is 0.24 THz, so none is imaginary.

The mesh's modes are spread as follows, per atom of the crystal. Each mode is divided among the elements by their shares of its kinetic energy.

| Frequency (THz) | All | P | S | Cl | Ti | V | Nb | Ta |
| --- | --- | --- | --- | --- | --- | --- | --- | --- |
| 0.00 to 0.57 | 0.0030 | 0.0001 | 0.0013 | 0.0004 | 0.0005 | 0.0001 | 0.0002 | 0.0004 |
| 0.57 to 1.14 | 0.0234 | 0.0007 | 0.0100 | 0.0029 | 0.0036 | 0.0010 | 0.0016 | 0.0036 |
| 1.14 to 1.71 | 0.0525 | 0.0017 | 0.0227 | 0.0056 | 0.0071 | 0.0020 | 0.0036 | 0.0098 |
| 1.71 to 2.28 | 0.0638 | 0.0020 | 0.0248 | 0.0071 | 0.0075 | 0.0024 | 0.0051 | 0.0149 |
| 2.28 to 2.85 | 0.0856 | 0.0043 | 0.0322 | 0.0157 | 0.0104 | 0.0036 | 0.0073 | 0.0121 |
| 2.85 to 3.42 | 0.1543 | 0.0046 | 0.0724 | 0.0262 | 0.0226 | 0.0057 | 0.0086 | 0.0142 |
| 3.42 to 3.99 | 0.1683 | 0.0030 | 0.0804 | 0.0293 | 0.0314 | 0.0059 | 0.0093 | 0.0091 |
| 3.99 to 4.56 | 0.2037 | 0.0043 | 0.0912 | 0.0404 | 0.0372 | 0.0075 | 0.0128 | 0.0103 |
| 4.56 to 5.13 | 0.1484 | 0.0054 | 0.0584 | 0.0395 | 0.0259 | 0.0086 | 0.0073 | 0.0033 |
| 5.13 to 5.70 | 0.1417 | 0.0070 | 0.0552 | 0.0410 | 0.0216 | 0.0087 | 0.0041 | 0.0042 |
| 5.70 to 6.26 | 0.1070 | 0.0070 | 0.0499 | 0.0304 | 0.0128 | 0.0049 | 0.0010 | 0.0010 |
| 6.26 to 6.83 | 0.1304 | 0.0048 | 0.0633 | 0.0534 | 0.0061 | 0.0017 | 0.0004 | 0.0006 |
| 6.83 to 7.40 | 0.1807 | 0.0048 | 0.1119 | 0.0477 | 0.0100 | 0.0045 | 0.0007 | 0.0012 |
| 7.40 to 7.97 | 0.1854 | 0.0031 | 0.1422 | 0.0186 | 0.0105 | 0.0049 | 0.0016 | 0.0045 |
| 7.97 to 8.54 | 0.2369 | 0.0030 | 0.1762 | 0.0152 | 0.0210 | 0.0108 | 0.0070 | 0.0036 |
| 8.54 to 9.11 | 0.1805 | 0.0033 | 0.1232 | 0.0134 | 0.0202 | 0.0114 | 0.0035 | 0.0055 |
| 9.11 to 9.68 | 0.1707 | 0.0019 | 0.0959 | 0.0150 | 0.0352 | 0.0097 | 0.0092 | 0.0038 |
| 9.68 to 10.25 | 0.1817 | 0.0011 | 0.1031 | 0.0106 | 0.0521 | 0.0039 | 0.0094 | 0.0015 |
| 10.25 to 10.82 | 0.1345 | 0.0010 | 0.0863 | 0.0069 | 0.0270 | 0.0047 | 0.0070 | 0.0017 |
| 10.82 to 11.39 | 0.1119 | 0.0006 | 0.0698 | 0.0075 | 0.0265 | 0.0030 | 0.0037 | 0.0009 |
| 11.39 to 11.96 | 0.0659 | 0.0002 | 0.0385 | 0.0012 | 0.0219 | 0.0006 | 0.0031 | 0.0004 |
| 11.96 to 12.53 | 0.0234 | 0.0073 | 0.0127 | 0.0001 | 0.0030 | 0.0001 | 0.0001 | 0.0000 |
| 12.53 to 13.10 | 0.0286 | 0.0006 | 0.0151 | 0.0006 | 0.0117 | 0.0005 | 0.0001 | 0.0000 |
| 13.10 to 13.67 | 0.0143 | 0.0054 | 0.0070 | 0.0001 | 0.0017 | 0.0001 | 0.0000 | 0.0000 |
| 13.67 to 14.24 | 0.0071 | 0.0037 | 0.0033 | 0.0000 | 0.0001 | 0.0000 | 0.0000 | 0.0000 |
| 14.24 to 14.81 | 0.0357 | 0.0177 | 0.0173 | 0.0001 | 0.0001 | 0.0005 | 0.0000 | 0.0000 |
| 14.81 to 15.38 | 0.0179 | 0.0087 | 0.0088 | 0.0000 | 0.0000 | 0.0003 | 0.0000 | 0.0000 |
| 15.95 to 16.52 | 0.0393 | 0.0000 | 0.0388 | 0.0000 | 0.0003 | 0.0000 | 0.0000 | 0.0002 |
| 16.52 to 17.09 | 0.1036 | 0.0000 | 0.1024 | 0.0000 | 0.0007 | 0.0000 | 0.0004 | 0.0001 |

#### Heat capacity and entropy

With x = hν/kT, a mode adds k·x²eˣ/(eˣ − 1)² to the heat capacity, k[x/(eˣ − 1) − ln(1 − e⁻ˣ)] to the entropy, and hν/2 + kT ln(1 − e⁻ˣ) to the free energy. These are averaged over the mesh, and given per atom. The mean square frequency is 70.06 THz², which corresponds to a Debye temperature of (h/k)·√(5⟨ν²⟩/3) = 519 K.

| T (K) | Free energy (meV) | Energy (meV) | Entropy (k) | Cv (k) | Cv (J/(g K)) |
| --- | --- | --- | --- | --- | --- |
| 0 | 46.76 | 46.76 | 0.0000 | 0.0000 | 0.0000 |
| 30 | 46.71 | 46.89 | 0.0716 | 0.1711 | 0.0331 |
| 40 | 46.62 | 47.10 | 0.1393 | 0.3113 | 0.0603 |
| 50 | 46.46 | 47.43 | 0.2258 | 0.4720 | 0.0914 |
| 75 | 45.69 | 48.91 | 0.4983 | 0.9029 | 0.1749 |
| 100 | 44.28 | 51.30 | 0.8146 | 1.3053 | 0.2528 |
| 125 | 42.17 | 54.49 | 1.1430 | 1.6383 | 0.3173 |
| 150 | 39.36 | 58.31 | 1.4658 | 1.9000 | 0.3680 |
| 200 | 31.73 | 67.34 | 2.0660 | 2.2588 | 0.4375 |
| 250 | 21.66 | 77.57 | 2.5954 | 2.4767 | 0.4797 |
| 300 | 9.46 | 88.56 | 3.0600 | 2.6147 | 0.5064 |
| 350 | −4.63 | 100.04 | 3.4704 | 2.7061 | 0.5241 |
| 400 | −20.38 | 111.84 | 3.8361 | 2.7692 | 0.5363 |
| 450 | −37.63 | 123.88 | 4.1650 | 2.8144 | 0.5451 |
| 500 | −56.23 | 136.08 | 4.4634 | 2.8477 | 0.5515 |
| 600 | −97.01 | 160.83 | 4.9869 | 2.8924 | 0.5602 |
| 700 | −141.96 | 185.88 | 5.4350 | 2.9201 | 0.5656 |
| 800 | −190.52 | 211.13 | 5.8262 | 2.9384 | 0.5691 |
| 900 | −242.25 | 236.51 | 6.1730 | 2.9511 | 0.5716 |
| 1000 | −296.81 | 261.98 | 6.4845 | 2.9603 | 0.5733 |

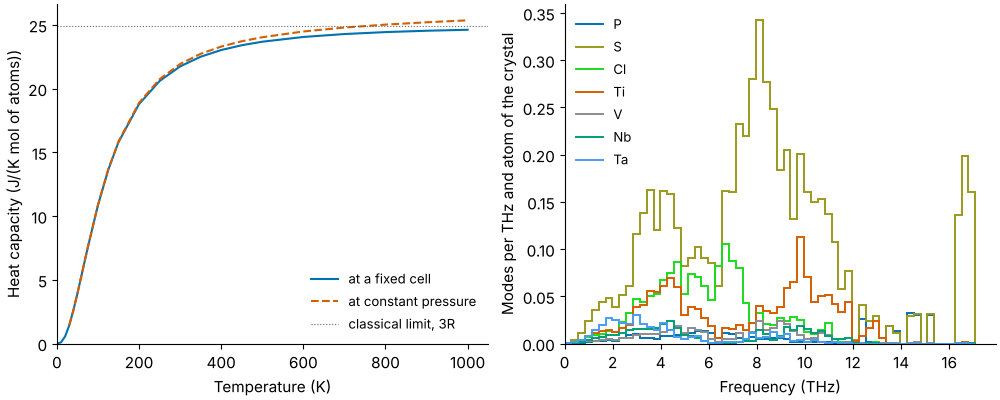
The lattice's heat capacity in S42 (left), and the density of the phonons from which it comes, divided among the elements by their shares of each mode's kinetic energy (right).

#### Stiffness

The cell was strained by ±0.6% in each of the six Voigt directions, with shears as engineering strains, and its atoms were relaxed each time. x, y and z are the Cartesian axes in which the conventional cell's unit vectors are a = (1.000, 0.000, 0.000), b = (0.000, 1.000, 0.003), c = (0.001, 0.140, 0.990). Stresses are in GPa, and positive in tension.

| Strain | xx | yy | zz | yz | xz | xy | Energy (meV/atom) | Largest shift (Å) |
| --- | --- | --- | --- | --- | --- | --- | --- | --- |
| +xx | 0.781 | 0.063 | 0.090 | 0.000 | 0.000 | 0.000 | 0.294 | 0.012 |
| −xx | −0.815 | −0.065 | −0.095 | 0.001 | 0.000 | 0.000 | 0.303 | 0.012 |
| +yy | 0.061 | 0.225 | 0.132 | 0.046 | −0.001 | −0.001 | 0.088 | 0.024 |
| −yy | −0.067 | −0.255 | −0.138 | −0.050 | 0.000 | 0.001 | 0.095 | 0.023 |
| +zz | 0.088 | 0.131 | 0.292 | 0.049 | −0.001 | 0.000 | 0.112 | 0.024 |
| −zz | −0.098 | −0.139 | −0.317 | −0.048 | 0.002 | 0.000 | 0.116 | 0.022 |
| +yz | −0.001 | 0.045 | 0.045 | 0.137 | −0.001 | −0.001 | 0.054 | 0.010 |
| −yz | −0.001 | −0.050 | −0.051 | −0.138 | 0.000 | 0.000 | 0.054 | 0.010 |
| +xz | −0.001 | −0.002 | −0.006 | 0.001 | 0.160 | 0.034 | 0.062 | 0.016 |
| −xz | −0.001 | −0.001 | −0.003 | 0.001 | −0.160 | −0.034 | 0.060 | 0.016 |
| +xy | 0.000 | −0.003 | −0.002 | 0.000 | 0.034 | 0.107 | 0.042 | 0.018 |
| −xy | 0.000 | −0.001 | −0.002 | 0.001 | −0.035 | −0.107 | 0.042 | 0.018 |

Each column of the stiffness is the difference between two such stresses over 0.012. So C₁₁ = (0.781 − (−0.815))/0.012 = 133.0 GPa. Making the matrix symmetric and giving it the relaxed structure's symmetry changes no entry by more than 0.1 GPa.

| C (GPa) | xx | yy | zz | yz | xz | xy |
| --- | --- | --- | --- | --- | --- | --- |
| xx | 133.0 | 10.7 | 15.5 | −0.1 | 0.0 | 0.0 |
| yy | 10.7 | 40.0 | 22.5 | 8.0 | −0.1 | −0.2 |
| zz | 15.5 | 22.5 | 50.8 | 8.0 | −0.2 | 0.0 |
| yz | −0.1 | 8.0 | 8.0 | 23.0 | 0.0 | −0.1 |
| xz | 0.0 | −0.1 | −0.2 | 0.0 | 26.7 | 5.7 |
| xy | 0.0 | −0.2 | 0.0 | −0.1 | 5.7 | 17.9 |

Its least eigenvalue is 15.0 GPa, so it resists every strain. Its inverse is the compliance S, and one over the sum of S's upper left nine entries is the static bulk modulus under even pressure, 28.2 GPa.

#### Grüneisen parameters

The force constants were calculated again in each of the twelve strained cells. A mode with eigenvector e and angular frequency ω then has γᵢ = −⟨e|∂D/∂εᵢ|e⟩/(2ω²) = −∂ln ω/∂εᵢ, where D is the dynamical matrix, and its volume parameter is the mean of γ along x, y and z. The optical modes at Γ are these. Modes within 0.005 THz share their mean. No separate long-range electric term is added to the phonons, so the splitting of longitudinal from transverse optical modes is missing at Γ and rough near it.

| Mode | THz | Mostly | γ xx | γ yy | γ zz | γ volume |
| --- | --- | --- | --- | --- | --- | --- |
| 4 | 1.16 | S 46% | 1.78 | 5.64 | 1.38 | 2.93 |
| 5 | 1.27 | S 47% | 1.25 | 1.22 | 5.21 | 2.56 |
| 6 | 1.30 | S 46% | 1.63 | 3.99 | 4.48 | 3.37 |
| 7 | 1.71 | S 47% | 1.78 | 1.85 | 3.17 | 2.26 |
| 8 | 1.87 | S 29% | 0.36 | 1.09 | 0.70 | 0.71 |
| 9 | 1.97 | S 53% | 1.30 | 0.92 | 3.57 | 1.93 |
| 10 | 2.29 | S 36% | 0.27 | 0.90 | 1.30 | 0.82 |
| 11 | 2.39 | S 43% | 0.78 | 2.30 | 2.38 | 1.82 |
| 12 | 2.69 | Cl 27% | 0.31 | 1.74 | 1.53 | 1.19 |
| 13 | 2.76 | S 47% | 0.23 | 0.82 | 0.82 | 0.62 |
| 14 | 2.82 | S 40% | 0.31 | 0.79 | 1.12 | 0.74 |
| 15 | 2.95 | S 40% | 0.53 | 1.32 | 0.99 | 0.95 |
| 16 | 2.98 | S 41% | 0.24 | 0.47 | 0.43 | 0.38 |
| 17 | 3.10 | S 61% | −0.02 | 0.65 | 0.91 | 0.52 |
| 18 | 3.14 | S 38% | 0.39 | 1.31 | 0.64 | 0.78 |
| 19 | 3.27 | S 46% | 0.38 | 0.64 | 1.10 | 0.71 |
| 20 | 3.36 | S 31% | 0.59 | 0.82 | 0.88 | 0.76 |
| 21 | 3.38 | S 74% | −0.09 | 0.79 | 1.33 | 0.68 |
| 22 | 3.44 | S 64% | 0.28 | 1.29 | 1.38 | 0.99 |
| 23 | 3.47 | S 70% | −0.04 | 1.13 | 1.20 | 0.76 |
| 24 | 3.58 | S 55% | 0.55 | 1.63 | 1.14 | 1.11 |
| 25 | 3.60 | S 52% | 0.80 | 1.00 | 1.34 | 1.04 |
| 26 | 3.73 | S 33% | 1.27 | 0.76 | 1.04 | 1.02 |
| 27 | 3.80 | Cl 34% | 0.75 | 0.77 | 1.02 | 0.85 |
| 28 | 3.93 | S 37% | 0.63 | 0.61 | 0.85 | 0.70 |
| 29 | 3.99 | S 38% | 0.89 | 0.72 | 1.10 | 0.90 |
| 30 | 4.05 | S 34% | 0.30 | 0.93 | 0.86 | 0.70 |
| 31 | 4.08 | S 38% | 1.10 | 0.74 | 0.81 | 0.88 |
| 32 | 4.15 | S 31% | 0.89 | 0.72 | 0.75 | 0.79 |
| 33 | 4.23 | S 37% | 0.88 | 0.62 | 0.92 | 0.81 |
| 34 | 4.27 | S 51% | 0.74 | 0.85 | 1.06 | 0.89 |
| 35 | 4.34 | S 50% | 0.56 | 0.65 | 0.95 | 0.72 |
| 36 | 4.35 | S 45% | 1.32 | 0.64 | 0.93 | 0.96 |
| 37 | 4.40 | S 28% | 1.20 | 0.83 | 1.21 | 1.08 |
| 38 | 4.45 | S 51% | 1.19 | 0.48 | 0.99 | 0.89 |
| 39 | 4.47 | S 44% | 0.79 | 0.69 | 0.88 | 0.79 |
| 40 | 4.51 | S 42% | 0.89 | 0.64 | 0.84 | 0.79 |
| 41 | 4.59 | S 39% | 0.57 | 0.56 | 0.84 | 0.66 |
| 42 | 4.64 | S 36% | 0.72 | 0.61 | 0.82 | 0.72 |
| 43 | 4.73 | S 31% | 1.03 | 0.48 | 0.58 | 0.70 |
| 44 | 4.77 | S 39% | 0.83 | 0.59 | 0.76 | 0.73 |
| 45 | 4.79 | S 44% | 1.01 | 0.58 | 0.55 | 0.71 |
| 46 | 4.84 | S 47% | 1.00 | 0.44 | 0.74 | 0.73 |
| 47 | 4.95 | S 69% | 1.70 | 0.70 | 1.06 | 1.15 |
| 48 | 4.99 | S 62% | 1.45 | 0.75 | 1.12 | 1.11 |
| 49 | 5.05 | S 38% | 0.72 | 0.91 | 1.01 | 0.88 |
| 50 | 5.14 | S 46% | 0.96 | 0.66 | 0.79 | 0.80 |
| 51 | 5.17 | S 38% | 1.04 | 0.36 | 0.57 | 0.66 |
| 52 | 5.37 | S 41% | 1.28 | 0.63 | 0.90 | 0.94 |
| 53 | 5.38 | S 52% | 1.00 | 0.60 | 0.91 | 0.84 |
| 54 | 5.42 | S 52% | 1.25 | 0.56 | 0.91 | 0.91 |
| 55 | 5.44 | S 58% | 1.47 | 0.55 | 1.00 | 1.01 |
| 56 | 5.46 | Cl 36% | 0.84 | 0.57 | 0.83 | 0.75 |
| 57 | 5.53 | S 70% | 1.25 | 0.73 | 0.89 | 0.95 |
| 58 | 5.54 | S 59% | 0.92 | 0.56 | 1.01 | 0.83 |
| 59 | 5.63 | Cl 43% | 0.56 | 0.58 | 0.60 | 0.58 |
| 60 | 5.70 | S 42% | 0.43 | 0.36 | 0.57 | 0.46 |
| 61 | 5.75 | S 40% | 0.58 | 0.55 | 0.79 | 0.64 |
| 62 | 5.81 | S 42% | 0.83 | 0.85 | 0.87 | 0.85 |
| 63 | 5.86 | S 89% | 1.73 | 0.59 | 0.66 | 0.99 |
| 64 | 5.87 | S 43% | 0.56 | 0.62 | 0.27 | 0.48 |
| 65 | 6.15 | Cl 49% | 0.15 | 0.09 | 0.21 | 0.15 |
| 66 | 6.20 | Cl 50% | 0.14 | 0.23 | 0.40 | 0.26 |
| 67 | 6.30 | Cl 80% | 1.83 | 0.06 | 0.31 | 0.73 |
| 68 | 6.38 | Cl 82% | 2.04 | 0.08 | 0.29 | 0.80 |
| 69 | 6.53 | S 58% | 0.84 | 0.40 | 0.53 | 0.59 |
| 70 | 6.59 | Cl 47% | 1.40 | 0.32 | 0.38 | 0.70 |
| 71 | 6.62 | Cl 56% | 1.59 | 0.24 | 0.25 | 0.69 |
| 72 | 6.64 | S 59% | 0.51 | 0.37 | 0.82 | 0.57 |
| 73 | 6.71 | S 63% | 0.78 | 0.49 | 0.65 | 0.64 |
| 74 | 6.87 | S 50% | 1.01 | 0.49 | 0.49 | 0.66 |
| 75 | 6.91 | S 47% | 0.94 | 0.50 | 0.55 | 0.66 |
| 76 | 6.92 | S 80% | 0.87 | 0.43 | 0.63 | 0.64 |
| 77 | 7.09 | S 75% | 1.01 | 0.57 | 0.55 | 0.71 |
| 78 | 7.14 | S 75% | 0.89 | 0.51 | 0.59 | 0.66 |
| 79 | 7.21 | S 62% | 1.58 | 0.28 | 0.43 | 0.77 |
| 80 | 7.26 | S 73% | 1.62 | 0.44 | 0.33 | 0.80 |
| 81 | 7.40 | S 61% | 1.22 | 0.22 | 0.51 | 0.65 |
| 82 | 7.44 | S 77% | 0.44 | 0.42 | 0.71 | 0.53 |
| 83 | 7.44 | S 76% | 0.93 | 0.35 | 0.68 | 0.66 |
| 84 | 7.46 | S 71% | 1.09 | 0.36 | 0.51 | 0.65 |
| 85 | 7.52 | S 82% | 0.63 | 0.42 | 0.71 | 0.59 |
| 86 | 7.55 | S 49% | 1.74 | 0.29 | 0.52 | 0.85 |
| 87 | 7.65 | S 85% | 1.04 | 0.31 | 0.47 | 0.61 |
| 88 | 7.72 | S 71% | 0.54 | 0.49 | 1.00 | 0.68 |
| 89 | 7.84 | S 88% | 1.42 | 0.26 | 0.49 | 0.72 |
| 90 | 7.84 | S 77% | 1.45 | 0.28 | 0.45 | 0.73 |
| 91 | 7.87 | S 73% | 0.57 | 0.60 | 0.64 | 0.60 |
| 92 | 7.87 | S 79% | 1.17 | 0.35 | 0.49 | 0.67 |
| 93 | 7.98 | S 41% | 0.90 | 0.37 | 0.81 | 0.69 |
| 94 | 8.05 | S 71% | 1.17 | 0.29 | 0.57 | 0.68 |
| 95 | 8.11 | S 74% | 1.09 | 0.31 | 0.68 | 0.69 |
| 96 | 8.13 | S 88% | 1.05 | 0.40 | 0.68 | 0.71 |
| 97 | 8.18 | S 76% | 1.40 | 0.18 | 0.60 | 0.72 |
| 98 | 8.20 | S 79% | 0.90 | 0.30 | 0.61 | 0.60 |
| 99 | 8.30 | S 75% | 0.90 | 0.43 | 0.63 | 0.66 |
| 100 | 8.36 | S 62% | 1.09 | −0.01 | −0.03 | 0.35 |
| 101 | 8.46 | S 54% | 1.39 | −0.01 | 0.04 | 0.47 |
| 102 | 8.49 | S 73% | 1.58 | 0.21 | 0.32 | 0.70 |
| 103 | 8.57 | S 74% | 1.63 | 0.34 | 0.55 | 0.84 |
| 104 | 8.59 | S 80% | 1.61 | 0.27 | 0.44 | 0.77 |
| 105 | 8.63 | S 78% | 1.63 | 0.19 | 0.29 | 0.70 |
| 106 | 8.66 | S 76% | 1.50 | 0.30 | 0.38 | 0.72 |
| 107 | 8.70 | S 79% | 1.69 | 0.26 | 0.45 | 0.80 |
| 108 | 8.71 | S 82% | 1.86 | 0.22 | 0.38 | 0.82 |
| 109 | 8.77 | S 68% | 1.55 | 0.23 | 0.41 | 0.73 |
| 110 | 8.85 | S 45% | 0.58 | 0.25 | 0.34 | 0.39 |
| 111 | 8.90 | S 69% | 0.87 | 0.31 | 0.36 | 0.52 |
| 112 | 8.98 | S 71% | 1.18 | 0.33 | 0.42 | 0.64 |
| 113 | 9.02 | S 67% | 1.52 | 0.24 | 0.67 | 0.81 |
| 114 | 9.07 | S 75% | 0.99 | 0.21 | 0.40 | 0.53 |
| 115 | 9.09 | S 57% | 0.94 | 0.37 | 0.47 | 0.59 |
| 116 | 9.13 | S 79% | 1.02 | 0.16 | 0.40 | 0.53 |
| 117 | 9.20 | S 71% | 1.50 | 0.32 | 0.50 | 0.77 |
| 118 | 9.23 | S 60% | 1.22 | 0.35 | 0.50 | 0.69 |
| 119 | 9.26 | S 67% | 1.15 | 0.34 | 0.61 | 0.70 |
| 120 | 9.34 | S 64% | 1.20 | 0.31 | 0.48 | 0.66 |
| 121 | 9.39 | S 56% | 1.16 | 0.34 | 0.44 | 0.65 |
| 122 | 9.45 | S 55% | 1.11 | 0.49 | 0.72 | 0.77 |
| 123 | 9.56 | S 49% | 1.09 | 0.40 | 0.62 | 0.70 |
| 124 | 9.66 | S 49% | 1.15 | 0.33 | 0.44 | 0.64 |
| 125 | 9.76 | S 56% | 1.01 | 0.35 | 0.52 | 0.62 |
| 126 | 9.79 | S 60% | 1.25 | 0.25 | 0.47 | 0.65 |
| 127 | 9.82 | S 57% | 1.19 | 0.30 | 0.50 | 0.67 |
| 128 | 9.86 | S 50% | 1.12 | 0.27 | 0.56 | 0.65 |
| 129 | 9.91 | S 59% | 1.18 | 0.35 | 0.44 | 0.66 |
| 130 | 9.98 | S 58% | 1.34 | 0.22 | 0.37 | 0.65 |
| 131 | 10.01 | S 53% | 1.46 | 0.11 | 0.27 | 0.61 |
| 132 | 10.09 | S 73% | 1.28 | 0.19 | 0.31 | 0.59 |
| 133 | 10.13 | S 58% | 1.17 | 0.35 | 0.41 | 0.64 |
| 134 | 10.18 | S 68% | 1.25 | 0.31 | 0.27 | 0.61 |
| 135 | 10.25 | S 55% | 0.84 | 0.35 | 0.36 | 0.52 |
| 136 | 10.39 | S 67% | 0.76 | 0.36 | 0.48 | 0.54 |
| 137 | 10.40 | S 59% | 0.76 | 0.36 | 0.48 | 0.54 |
| 138 | 10.48 | S 65% | 1.21 | 0.29 | 0.42 | 0.64 |
| 139 | 10.49 | S 65% | 1.14 | 0.31 | 0.43 | 0.63 |
| 140 | 10.61 | S 66% | 1.03 | 0.46 | 0.56 | 0.68 |
| 141 | 10.67 | S 54% | 0.81 | 0.39 | 0.51 | 0.57 |
| 142 | 10.80 | S 60% | 0.57 | 0.69 | 0.71 | 0.66 |
| 143 | 10.83 | S 63% | 0.55 | 0.60 | 0.68 | 0.61 |
| 144 | 10.89 | S 39% | 0.26 | 0.76 | 0.93 | 0.65 |
| 145 | 11.00 | S 68% | 0.46 | 0.86 | 0.70 | 0.68 |
| 146 | 11.06 | S 65% | 0.19 | 0.81 | 0.80 | 0.60 |
| 147 | 11.22 | S 78% | 0.32 | 0.81 | 0.74 | 0.62 |
| 148 | 11.38 | S 63% | 1.27 | 0.32 | 0.42 | 0.67 |
| 149 | 11.51 | S 52% | 1.32 | 0.09 | 0.19 | 0.53 |
| 150 | 11.72 | S 51% | 1.01 | 0.12 | 0.23 | 0.45 |
| 151 | 11.86 | S 57% | 0.89 | 0.08 | 0.30 | 0.42 |
| 152 | 11.90 | S 56% | 1.09 | 0.21 | 0.30 | 0.53 |
| 153 | 12.00 | S 55% | 0.94 | 0.12 | 0.28 | 0.45 |
| 154 | 12.48 | S 53% | −0.23 | 0.53 | 0.50 | 0.26 |
| 155 | 13.02 | S 51% | 0.77 | −0.03 | 0.23 | 0.32 |
| 156 | 13.12 | S 49% | 0.81 | −0.02 | −0.08 | 0.24 |
| 157 | 13.69 | P 53% | 0.99 | 0.00 | 0.09 | 0.36 |
| 158 | 14.34 | P 51% | 0.98 | −0.07 | 0.03 | 0.31 |
| 159 | 14.59 | S 50% | 0.63 | 0.45 | 0.06 | 0.38 |
| 160 | 15.20 | S 49% | 0.59 | 0.38 | 0.07 | 0.35 |
| 161 | 16.24 | S 98% | 0.03 | −0.13 | −0.15 | −0.08 |
| 162 | 16.32 | S 99% | −0.06 | 0.01 | 0.04 | 0.00 |
| 163 | 16.62 | S 98% | 0.08 | 0.02 | 0.00 | 0.03 |
| 164 | 16.71 | S 99% | −0.10 | −0.01 | 0.09 | −0.01 |
| 165 | 16.75 | S 99% | 0.03 | 0.03 | −0.05 | 0.00 |
| 166 | 16.76 | S 99% | −0.09 | 0.17 | 0.08 | 0.05 |
| 167 | 17.08 | S 98% | −0.01 | 0.01 | 0.07 | 0.02 |
| 168 | 17.09 | S 98% | 0.00 | 0.11 | 0.07 | 0.06 |

Over the whole mesh, with the branches numbered by frequency at each wave vector:

| Branch | Range (THz) | Mean γ | Its standard deviation | Heat capacity at 300 K (k) | Mostly |
| --- | --- | --- | --- | --- | --- |
| 1 | 0.24 to 1.76 | 2.31 | 1.25 | 0.997 | S 41% |
| 2 | 0.38 to 1.87 | 1.91 | 0.79 | 0.996 | S 41% |
| 3 | 0.56 to 1.95 | 2.05 | 1.00 | 0.996 | S 41% |
| 4 | 0.95 to 2.02 | 1.96 | 0.97 | 0.995 | S 41% |
| 5 | 1.04 to 2.09 | 1.65 | 0.66 | 0.994 | S 40% |
| 6 | 1.26 to 2.14 | 1.68 | 0.81 | 0.993 | S 41% |
| 7 | 1.48 to 2.26 | 1.39 | 0.43 | 0.992 | S 43% |
| 8 | 1.67 to 2.35 | 1.20 | 0.39 | 0.991 | S 41% |
| 9 | 1.94 to 2.53 | 1.03 | 0.25 | 0.988 | S 35% |
| 10 | 2.16 to 2.62 | 0.98 | 0.27 | 0.987 | S 38% |
| 11 | 2.41 to 2.70 | 1.18 | 0.28 | 0.986 | S 39% |
| 12 | 2.57 to 2.84 | 1.04 | 0.18 | 0.984 | S 36% |
| 13 | 2.70 to 2.91 | 0.82 | 0.18 | 0.983 | S 40% |
| 14 | 2.80 to 2.98 | 0.81 | 0.13 | 0.982 | S 41% |
| 15 | 2.88 to 3.05 | 0.82 | 0.11 | 0.981 | S 41% |
| 16 | 2.94 to 3.11 | 0.73 | 0.16 | 0.981 | S 46% |
| 17 | 2.98 to 3.17 | 0.77 | 0.18 | 0.980 | S 48% |
| 18 | 3.06 to 3.25 | 0.85 | 0.11 | 0.979 | S 47% |
| 19 | 3.11 to 3.32 | 0.88 | 0.12 | 0.978 | S 50% |
| 20 | 3.18 to 3.36 | 0.89 | 0.09 | 0.977 | S 52% |
| 21 | 3.26 to 3.42 | 0.90 | 0.11 | 0.976 | S 51% |
| 22 | 3.32 to 3.47 | 0.86 | 0.12 | 0.976 | S 56% |
| 23 | 3.38 to 3.53 | 0.88 | 0.11 | 0.975 | S 54% |
| 24 | 3.45 to 3.59 | 0.87 | 0.11 | 0.974 | S 52% |
| 25 | 3.50 to 3.65 | 0.94 | 0.15 | 0.973 | S 48% |
| 26 | 3.53 to 3.74 | 0.88 | 0.13 | 0.972 | S 43% |
| 27 | 3.56 to 3.83 | 0.87 | 0.13 | 0.971 | S 43% |
| 28 | 3.64 to 3.95 | 0.87 | 0.09 | 0.970 | S 43% |
| 29 | 3.68 to 4.00 | 0.80 | 0.08 | 0.969 | S 42% |
| 30 | 3.82 to 4.04 | 0.76 | 0.08 | 0.968 | S 43% |
| 31 | 3.87 to 4.13 | 0.77 | 0.06 | 0.967 | S 44% |
| 32 | 3.92 to 4.17 | 0.79 | 0.06 | 0.966 | S 43% |
| 33 | 3.96 to 4.25 | 0.82 | 0.08 | 0.965 | S 47% |
| 34 | 4.01 to 4.27 | 0.78 | 0.08 | 0.964 | S 49% |
| 35 | 4.07 to 4.33 | 0.79 | 0.08 | 0.963 | S 50% |
| 36 | 4.11 to 4.35 | 0.80 | 0.07 | 0.963 | S 48% |
| 37 | 4.17 to 4.41 | 0.81 | 0.08 | 0.962 | S 47% |
| 38 | 4.21 to 4.45 | 0.83 | 0.10 | 0.961 | S 44% |
| 39 | 4.27 to 4.49 | 0.83 | 0.09 | 0.960 | S 44% |
| 40 | 4.31 to 4.56 | 0.82 | 0.08 | 0.959 | S 44% |
| 41 | 4.35 to 4.62 | 0.81 | 0.15 | 0.959 | S 43% |
| 42 | 4.41 to 4.66 | 0.80 | 0.11 | 0.958 | S 43% |
| 43 | 4.43 to 4.74 | 0.75 | 0.11 | 0.957 | S 41% |
| 44 | 4.52 to 4.77 | 0.71 | 0.08 | 0.956 | S 40% |
| 45 | 4.56 to 4.83 | 0.71 | 0.07 | 0.955 | S 38% |
| 46 | 4.60 to 4.89 | 0.72 | 0.07 | 0.954 | S 39% |
| 47 | 4.68 to 4.95 | 0.82 | 0.13 | 0.953 | S 45% |
| 48 | 4.71 to 5.00 | 0.85 | 0.17 | 0.952 | S 41% |
| 49 | 4.79 to 5.06 | 0.80 | 0.12 | 0.950 | S 36% |
| 50 | 4.88 to 5.15 | 0.72 | 0.18 | 0.949 | S 38% |
| 51 | 4.99 to 5.19 | 0.84 | 0.10 | 0.946 | S 41% |
| 52 | 5.11 to 5.36 | 0.80 | 0.06 | 0.944 | S 38% |
| 53 | 5.22 to 5.40 | 0.74 | 0.06 | 0.942 | S 36% |
| 54 | 5.26 to 5.43 | 0.73 | 0.08 | 0.941 | S 36% |
| 55 | 5.32 to 5.46 | 0.67 | 0.16 | 0.940 | S 42% |
| 56 | 5.37 to 5.54 | 0.70 | 0.16 | 0.939 | S 43% |
| 57 | 5.46 to 5.61 | 0.78 | 0.10 | 0.937 | S 39% |
| 58 | 5.50 to 5.70 | 0.68 | 0.15 | 0.935 | S 37% |
| 59 | 5.57 to 5.78 | 0.69 | 0.16 | 0.934 | S 43% |
| 60 | 5.70 to 5.88 | 0.54 | 0.15 | 0.932 | Cl 37% |
| 61 | 5.76 to 5.96 | 0.71 | 0.13 | 0.930 | S 37% |
| 62 | 5.79 to 6.17 | 0.62 | 0.08 | 0.927 | S 49% |
| 63 | 5.85 to 6.29 | 0.71 | 0.15 | 0.925 | S 61% |
| 64 | 5.90 to 6.50 | 0.78 | 0.15 | 0.923 | S 67% |
| 65 | 6.06 to 6.57 | 0.67 | 0.32 | 0.920 | S 42% |
| 66 | 6.18 to 6.61 | 0.73 | 0.22 | 0.917 | Cl 49% |
| 67 | 6.30 to 6.67 | 0.84 | 0.09 | 0.915 | Cl 49% |
| 68 | 6.39 to 6.73 | 0.86 | 0.06 | 0.914 | Cl 67% |
| 69 | 6.52 to 6.78 | 0.76 | 0.15 | 0.911 | S 61% |
| 70 | 6.58 to 6.81 | 0.70 | 0.08 | 0.910 | S 59% |
| 71 | 6.61 to 6.87 | 0.73 | 0.07 | 0.908 | S 53% |
| 72 | 6.66 to 6.90 | 0.74 | 0.07 | 0.907 | S 48% |
| 73 | 6.72 to 6.96 | 0.74 | 0.07 | 0.906 | S 60% |
| 74 | 6.87 to 7.05 | 0.73 | 0.04 | 0.904 | S 48% |
| 75 | 6.89 to 7.10 | 0.77 | 0.11 | 0.903 | S 59% |
| 76 | 6.94 to 7.14 | 0.73 | 0.08 | 0.901 | S 62% |
| 77 | 7.07 to 7.16 | 0.75 | 0.06 | 0.899 | S 64% |
| 78 | 7.14 to 7.25 | 0.69 | 0.07 | 0.897 | S 66% |
| 79 | 7.20 to 7.27 | 0.71 | 0.06 | 0.895 | S 66% |
| 80 | 7.26 to 7.32 | 0.72 | 0.07 | 0.894 | S 64% |
| 81 | 7.33 to 7.41 | 0.69 | 0.05 | 0.892 | S 69% |
| 82 | 7.35 to 7.44 | 0.63 | 0.04 | 0.891 | S 69% |
| 83 | 7.38 to 7.49 | 0.62 | 0.05 | 0.890 | S 76% |
| 84 | 7.46 to 7.53 | 0.65 | 0.03 | 0.888 | S 73% |
| 85 | 7.49 to 7.63 | 0.64 | 0.05 | 0.886 | S 78% |
| 86 | 7.55 to 7.66 | 0.72 | 0.11 | 0.885 | S 69% |
| 87 | 7.64 to 7.74 | 0.64 | 0.04 | 0.883 | S 80% |
| 88 | 7.70 to 7.78 | 0.68 | 0.04 | 0.881 | S 75% |
| 89 | 7.77 to 7.85 | 0.67 | 0.05 | 0.879 | S 79% |
| 90 | 7.80 to 7.86 | 0.67 | 0.04 | 0.879 | S 80% |
| 91 | 7.84 to 7.94 | 0.73 | 0.04 | 0.877 | S 79% |
| 92 | 7.88 to 7.99 | 0.70 | 0.05 | 0.876 | S 78% |
| 93 | 7.90 to 8.04 | 0.72 | 0.06 | 0.875 | S 71% |
| 94 | 7.95 to 8.07 | 0.72 | 0.07 | 0.873 | S 75% |
| 95 | 7.98 to 8.12 | 0.69 | 0.07 | 0.872 | S 73% |
| 96 | 8.03 to 8.18 | 0.69 | 0.06 | 0.871 | S 75% |
| 97 | 8.06 to 8.19 | 0.66 | 0.06 | 0.870 | S 75% |
| 98 | 8.11 to 8.23 | 0.68 | 0.04 | 0.869 | S 77% |
| 99 | 8.14 to 8.29 | 0.64 | 0.05 | 0.868 | S 75% |
| 100 | 8.17 to 8.38 | 0.59 | 0.13 | 0.866 | S 70% |
| 101 | 8.20 to 8.43 | 0.63 | 0.11 | 0.865 | S 70% |
| 102 | 8.24 to 8.48 | 0.73 | 0.04 | 0.864 | S 76% |
| 103 | 8.28 to 8.58 | 0.72 | 0.07 | 0.862 | S 79% |
| 104 | 8.35 to 8.60 | 0.72 | 0.05 | 0.861 | S 78% |
| 105 | 8.38 to 8.65 | 0.75 | 0.06 | 0.859 | S 75% |
| 106 | 8.44 to 8.68 | 0.71 | 0.03 | 0.858 | S 76% |
| 107 | 8.47 to 8.72 | 0.71 | 0.05 | 0.856 | S 78% |
| 108 | 8.49 to 8.73 | 0.73 | 0.06 | 0.855 | S 77% |
| 109 | 8.55 to 8.79 | 0.68 | 0.04 | 0.854 | S 70% |
| 110 | 8.62 to 8.86 | 0.51 | 0.08 | 0.852 | S 68% |
| 111 | 8.68 to 8.92 | 0.58 | 0.05 | 0.851 | S 67% |
| 112 | 8.72 to 8.99 | 0.58 | 0.03 | 0.849 | S 69% |
| 113 | 8.84 to 9.03 | 0.63 | 0.08 | 0.847 | S 61% |
| 114 | 8.89 to 9.07 | 0.55 | 0.04 | 0.845 | S 60% |
| 115 | 9.00 to 9.11 | 0.59 | 0.05 | 0.843 | S 66% |
| 116 | 9.08 to 9.13 | 0.63 | 0.07 | 0.840 | S 62% |
| 117 | 9.10 to 9.19 | 0.64 | 0.07 | 0.839 | S 63% |
| 118 | 9.11 to 9.24 | 0.66 | 0.06 | 0.838 | S 64% |
| 119 | 9.19 to 9.32 | 0.64 | 0.05 | 0.836 | S 59% |
| 120 | 9.24 to 9.34 | 0.58 | 0.07 | 0.835 | S 61% |
| 121 | 9.32 to 9.41 | 0.66 | 0.04 | 0.832 | S 54% |
| 122 | 9.38 to 9.46 | 0.70 | 0.02 | 0.831 | S 53% |
| 123 | 9.50 to 9.58 | 0.64 | 0.04 | 0.826 | S 52% |
| 124 | 9.54 to 9.70 | 0.67 | 0.04 | 0.824 | S 50% |
| 125 | 9.59 to 9.77 | 0.62 | 0.03 | 0.822 | S 54% |
| 126 | 9.62 to 9.81 | 0.63 | 0.05 | 0.821 | S 54% |
| 127 | 9.66 to 9.83 | 0.59 | 0.06 | 0.820 | S 51% |
| 128 | 9.72 to 9.87 | 0.63 | 0.06 | 0.819 | S 53% |
| 129 | 9.77 to 9.91 | 0.62 | 0.04 | 0.817 | S 52% |
| 130 | 9.85 to 9.97 | 0.62 | 0.04 | 0.815 | S 56% |
| 131 | 9.86 to 10.00 | 0.60 | 0.03 | 0.814 | S 54% |
| 132 | 9.90 to 10.09 | 0.57 | 0.03 | 0.811 | S 61% |
| 133 | 9.95 to 10.13 | 0.59 | 0.04 | 0.810 | S 59% |
| 134 | 9.99 to 10.18 | 0.57 | 0.04 | 0.809 | S 63% |
| 135 | 10.06 to 10.24 | 0.48 | 0.02 | 0.807 | S 55% |
| 136 | 10.19 to 10.39 | 0.54 | 0.02 | 0.802 | S 65% |
| 137 | 10.33 to 10.42 | 0.53 | 0.02 | 0.799 | S 63% |
| 138 | 10.39 to 10.48 | 0.59 | 0.03 | 0.797 | S 69% |
| 139 | 10.42 to 10.50 | 0.60 | 0.04 | 0.796 | S 68% |
| 140 | 10.55 to 10.61 | 0.63 | 0.05 | 0.792 | S 66% |
| 141 | 10.59 to 10.66 | 0.58 | 0.05 | 0.790 | S 58% |
| 142 | 10.65 to 10.79 | 0.65 | 0.03 | 0.787 | S 63% |
| 143 | 10.76 to 10.86 | 0.62 | 0.02 | 0.784 | S 60% |
| 144 | 10.81 to 10.91 | 0.66 | 0.02 | 0.782 | S 51% |
| 145 | 10.87 to 11.01 | 0.66 | 0.03 | 0.779 | S 70% |
| 146 | 10.92 to 11.06 | 0.60 | 0.02 | 0.777 | S 57% |
| 147 | 10.99 to 11.22 | 0.65 | 0.03 | 0.773 | S 72% |
| 148 | 11.09 to 11.38 | 0.61 | 0.06 | 0.770 | S 60% |
| 149 | 11.17 to 11.50 | 0.54 | 0.03 | 0.767 | S 58% |
| 150 | 11.21 to 11.72 | 0.50 | 0.05 | 0.761 | S 57% |
| 151 | 11.36 to 11.87 | 0.50 | 0.05 | 0.755 | S 63% |
| 152 | 11.44 to 11.93 | 0.46 | 0.04 | 0.754 | S 59% |
| 153 | 11.72 to 11.99 | 0.44 | 0.01 | 0.748 | S 62% |
| 154 | 12.45 to 12.48 | 0.27 | 0.01 | 0.725 | S 54% |
| 155 | 12.49 to 13.02 | 0.33 | 0.01 | 0.715 | S 54% |
| 156 | 12.74 to 13.13 | 0.25 | 0.01 | 0.708 | S 52% |
| 157 | 13.61 to 13.69 | 0.32 | 0.02 | 0.682 | P 51% |
| 158 | 14.35 to 14.40 | 0.32 | 0.01 | 0.655 | P 52% |
| 159 | 14.56 to 14.59 | 0.35 | 0.02 | 0.648 | S 50% |
| 160 | 15.20 to 15.20 | 0.37 | 0.01 | 0.625 | S 50% |
| 161 | 16.24 to 16.24 | −0.09 | 0.00 | 0.586 | S 99% |
| 162 | 16.32 to 16.38 | −0.01 | 0.00 | 0.582 | S 99% |
| 163 | 16.50 to 16.62 | 0.03 | 0.00 | 0.575 | S 99% |
| 164 | 16.67 to 16.73 | 0.00 | 0.00 | 0.570 | S 99% |
| 165 | 16.73 to 16.83 | 0.00 | 0.00 | 0.567 | S 99% |
| 166 | 16.76 to 16.85 | 0.05 | 0.00 | 0.566 | S 99% |
| 167 | 16.90 to 17.07 | 0.01 | 0.01 | 0.559 | S 98% |
| 168 | 16.93 to 17.08 | 0.06 | 0.00 | 0.558 | S 99% |

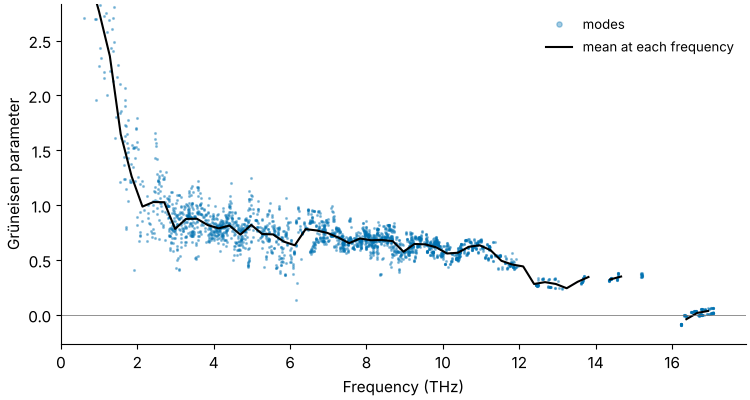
The volume Grüneisen parameters of 2,500 modes of S42 picked at random from the mesh, of which 15 lie outside the plot. A positive one softens as the crystal swells. Modes with a negative one hold 1.2% of the heat capacity at 300 K.

#### Expansion to first order

Warming at a fixed cell builds up a thermal pressure, positive in compression, whose slope with temperature is Σ c·γᵢ/V over the modes, where c is a mode's heat capacity. Letting the cell yield turns that into α = S·Σ c·γ/V. At 300 K, Cv = 2.6147 k per atom and V = 19.806 Å³ per atom, so Cv/V = 1.8226 MPa/K.

| Direction | γ, weighted by heat capacity | Thermal pressure's slope (MPa/K) | α (10⁻⁶/K) |
| --- | --- | --- | --- |
| xx | 0.945 | 1.723 | 9.94 |
| yy | 0.571 | 1.041 | 14.60 |
| zz | 0.701 | 1.278 | 15.76 |
| yz | 0.127 | 0.232 | −0.46 |
| xz | −0.003 | −0.006 | −0.03 |
| xy | −0.001 | −0.002 | −0.04 |

The first three add up to a volume coefficient of 40.3×10⁻⁶/K, and the shears are engineering strains. The tensor's principal values are 9.9, 14.6, 15.8×10⁻⁶/K. Zero-point motion alone swells the static cell by 0.60% in volume. The heat capacity at constant pressure adds T·V·α·C·α, which is 0.0225 k per atom at 300 K.

| T (K) | γ = αBV/Cv | α along a (10⁻⁶/K) | along b | along c | α volume | Volume over the static one (%) | Cp (J/(K mol of atoms)) |
| --- | --- | --- | --- | --- | --- | --- | --- |
| 30 | 1.554 | 0.34 | 4.04 | 1.91 | 6.58 | 0.610 | 1.423 |
| 40 | 1.259 | 0.67 | 5.53 | 3.17 | 9.70 | 0.618 | 2.590 |
| 50 | 1.094 | 1.13 | 6.83 | 4.48 | 12.77 | 0.629 | 3.927 |
| 75 | 0.882 | 2.72 | 9.24 | 7.44 | 19.71 | 0.670 | 7.518 |
| 100 | 0.783 | 4.43 | 10.83 | 9.76 | 25.29 | 0.727 | 10.875 |
| 125 | 0.728 | 5.88 | 11.93 | 11.47 | 29.51 | 0.796 | 13.661 |
| 150 | 0.694 | 7.01 | 12.70 | 12.71 | 32.62 | 0.874 | 15.857 |
| 200 | 0.655 | 8.52 | 13.69 | 14.28 | 36.63 | 1.048 | 18.882 |
| 250 | 0.635 | 9.40 | 14.25 | 15.15 | 38.91 | 1.237 | 20.737 |
| 300 | 0.623 | 9.94 | 14.59 | 15.68 | 40.30 | 1.435 | 21.927 |
| 350 | 0.615 | 10.29 | 14.82 | 16.01 | 41.20 | 1.639 | 22.729 |
| 400 | 0.610 | 10.53 | 14.97 | 16.24 | 41.80 | 1.847 | 23.295 |
| 450 | 0.607 | 10.69 | 15.08 | 16.40 | 42.23 | 2.057 | 23.711 |
| 500 | 0.604 | 10.82 | 15.16 | 16.52 | 42.54 | 2.269 | 24.029 |
| 600 | 0.600 | 10.98 | 15.26 | 16.67 | 42.96 | 2.697 | 24.480 |
| 700 | 0.598 | 11.08 | 15.33 | 16.76 | 43.22 | 3.128 | 24.788 |
| 800 | 0.597 | 11.15 | 15.37 | 16.83 | 43.38 | 3.561 | 25.018 |
| 900 | 0.596 | 11.19 | 15.40 | 16.87 | 43.50 | 3.995 | 25.201 |
| 1000 | 0.595 | 11.23 | 15.42 | 16.90 | 43.58 | 4.430 | 25.354 |

Under 30 K the mesh is too coarse for the few modes that count.

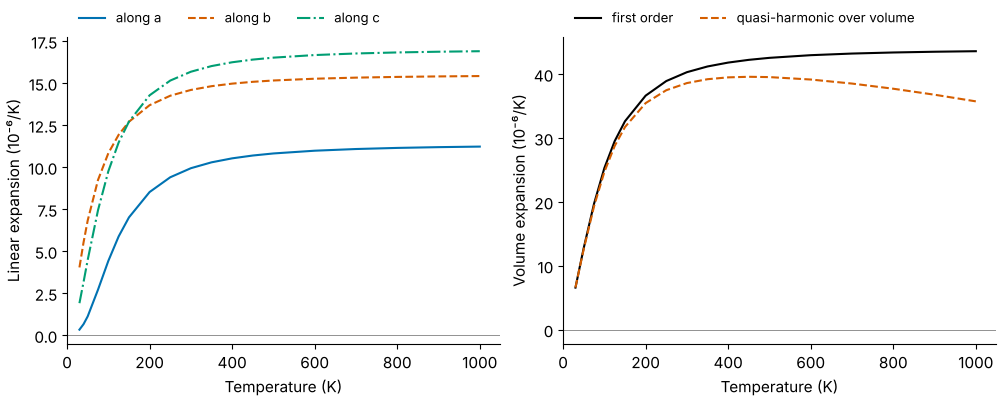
The coefficients of thermal expansion of S42, along the conventional cell's axes to first order (left) and of its volume (right). The quasi-harmonic curve ends where its least free energy leaves the volumes in the fit, or at 1,000 K.

#### The quasi-harmonic approximation over volume

At each of these volumes the cell's shape and the atoms were relaxed in the static potential, and the phonons were calculated again. Energies are in meV per atom, the static one being measured from the static minimum.

| Change (%) | Volume (Å³/atom) | Static energy | Static pressure (GPa) | Lowest mode (THz) | Mean (THz) | Phonons' free energy at 0 K | 300 K | 600 K | 900 K | In the fit |
| --- | --- | --- | --- | --- | --- | --- | --- | --- | --- | --- |
| −3.5 | 19.113 | 2.45 | 1.206 | 0.28 | 7.673 | 47.60 | 11.39 | −93.39 | −236.89 | yes |
| −2.0 | 19.410 | 0.75 | 0.634 | 0.26 | 7.612 | 47.22 | 10.53 | −95.00 | −239.27 | yes |
| −1.0 | 19.608 | 0.18 | 0.299 | 0.26 | 7.573 | 46.98 | 9.98 | −96.04 | −240.80 | yes |
| 0.0 | 19.806 | 0.00 | 0.000 | 0.24 | 7.538 | 46.76 | 9.46 | −97.01 | −242.25 | yes |
| 1.0 | 20.004 | 0.17 | −0.265 | 0.23 | 7.505 | 46.56 | 8.97 | −97.92 | −243.59 | yes |
| 2.0 | 20.203 | 0.64 | −0.496 | 0.21 | 7.475 | 46.37 | 8.52 | −98.77 | −244.86 | yes |
| 3.5 | 20.500 | 1.84 | −0.786 | 0.19 | 7.438 | 46.14 | 7.94 | −99.87 | −246.48 | yes |
| 5.0 | 20.797 | 3.51 | −1.009 | 0.17 | 7.407 | 45.95 | 7.43 | −100.84 | −247.92 | yes |
| 7.0 | 21.193 | 6.28 | −1.214 | 0.15 | 7.374 | 45.74 | 6.86 | −101.93 | −249.54 | yes |
| 9.5 | 21.688 | 10.26 | −1.340 | 0.12 | 7.347 | 45.58 | 6.32 | −102.96 | −251.08 | yes |

The static energy is fitted by a third-order Birch–Murnaghan curve, which gives the calculated pressures within 0.03 GPa, and the phonons' free energy by a parabola, which misses it at 300 K by at most 0.018 meV per atom. Their sum F is least at the equilibrium volume. There B = V·∂²F/∂V², α = (∂s/∂V)/B with s the entropy, and Cp = Cv + T·V·B·α².

| T (K) | Volume (Å³/atom) | B (GPa) | α volume (10⁻⁶/K) | The same to first order | Cp (J/(K mol of atoms)) |
| --- | --- | --- | --- | --- | --- |
| 0 | 19.9191 | 27.6 | 0.0 | 0.0 | 0.000 |
| 50 | 19.9242 | 27.5 | 12.6 | 12.8 | 3.956 |
| 75 | 19.9326 | 27.5 | 19.3 | 19.7 | 7.556 |
| 100 | 19.9436 | 27.3 | 24.7 | 25.3 | 10.916 |
| 125 | 19.9571 | 27.2 | 28.7 | 29.5 | 13.699 |
| 150 | 19.9719 | 27.1 | 31.7 | 32.6 | 15.889 |
| 200 | 20.0060 | 26.9 | 35.5 | 36.6 | 18.900 |
| 250 | 20.0420 | 26.6 | 37.5 | 38.9 | 20.738 |
| 300 | 20.0807 | 26.4 | 38.6 | 40.3 | 21.910 |
| 350 | 20.1199 | 26.2 | 39.2 | 41.2 | 22.695 |
| 400 | 20.1592 | 25.9 | 39.5 | 41.8 | 23.243 |
| 450 | 20.1991 | 25.7 | 39.6 | 42.2 | 23.640 |
| 500 | 20.2390 | 25.5 | 39.5 | 42.5 | 23.938 |
| 600 | 20.3188 | 25.2 | 39.2 | 43.0 | 24.347 |
| 700 | 20.3980 | 24.9 | 38.5 | 43.2 | 24.609 |
| 800 | 20.4759 | 24.7 | 37.7 | 43.4 | 24.788 |
| 900 | 20.5525 | 24.5 | 36.8 | 43.5 | 24.915 |
| 1000 | 20.6272 | 24.4 | 35.7 | 43.6 | 25.008 |

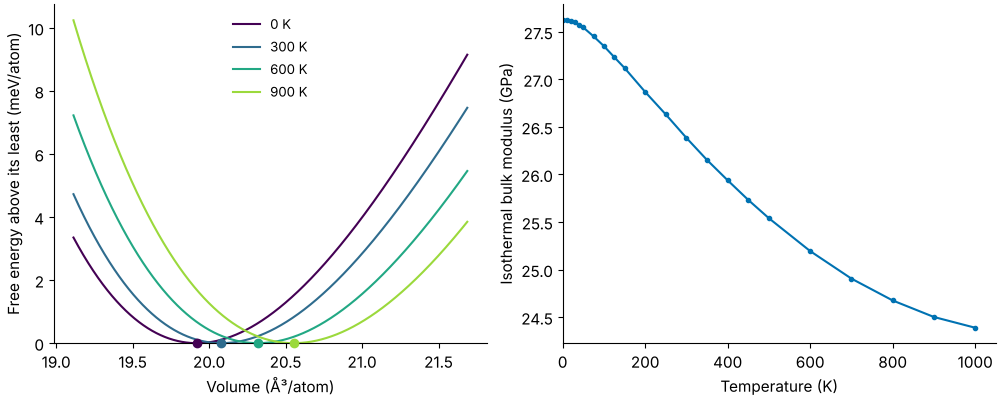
The fitted quasi-harmonic free energy of S42 against volume, each curve measured from its own lowest value, with a dot on each minimum that lies inside the range (left). The bulk modulus is the curvature at the minimum (right).

#### Error bars

The first-order calculation was repeated with a supercell of 896 atoms, a mesh of 8×4×4 and strains of ±1.0%. Its lowest mode is 0.31 THz. At 300 K the two runs give the following.

| Run | α along a (10⁻⁶/K) | along b | along c | α volume | γ = αBV/Cv | Static B (GPa) | Cp (J/(K mol of atoms)) | Entropy (J/(K mol of atoms)) |
| --- | --- | --- | --- | --- | --- | --- | --- | --- |
| Main | 9.94 | 14.59 | 15.68 | 40.30 | 0.62 | 28.18 | 21.93 | 25.44 |
| Repeated | 10.01 | 14.90 | 15.46 | 40.44 | 0.63 | 28.24 | 21.93 | 25.44 |

The fit over volume was repeated without an outer volume.

| Fit | B (GPa) | α volume (10⁻⁶/K) |
| --- | --- | --- |
| All volumes | 26.38 | 38.60 |
| Without the smallest | 26.64 | 38.40 |
| Without the largest | 26.45 | 38.45 |

| Value | Source | Arithmetic | Change |
| --- | --- | --- | --- |
| Volume expansion, first order (10⁻⁶/K) | supercell, mesh and strain | 40.44 − 40.30 | 0.14 |
| Volume expansion, first order (10⁻⁶/K) | the two theories | 38.60 − 40.30 | −1.70 |
| Volume expansion, quasi-harmonic over volume (10⁻⁶/K) | the two theories | 40.30 − 38.60 | 1.70 |
| Volume expansion, quasi-harmonic over volume (10⁻⁶/K) | the fit's range | 38.40 − 38.60 | −0.20 |
| Grüneisen parameter, αBV/Cv | supercell, mesh and strain | 0.63 − 0.62 | 0.01 |
| Grüneisen parameter, αBV/Cv | the two theories | −1.70 × 0.0155, which is BV/Cv in 10⁶ K | −0.03 |
| Cp (J/(K mol of atoms)) | supercell, mesh and strain | 21.93 − 21.93 | 0.00 |
| Cp (J/(K mol of atoms)) | the expansion's bar | 2 × 1.71/40.30 × 0.19, which is Cp − Cv | 0.02 |
| Vibrational entropy (J/(K mol of atoms)) | supercell, mesh and strain | 25.44 − 25.44 | 0.00 |
| Static bulk modulus (GPa) | supercell, mesh and strain | 28.24 − 28.18 | 0.06 |
| Bulk modulus, quasi-harmonic over volume (GPa) | the fit's range | 26.64 − 26.38 | 0.26 |

A value's bar is the root of the sum of the squares of its changes, and at least one in the last place that is printed.

### The polymorph's values

| At 300 K | Value | Error bar | The bar covers |
| --- | --- | --- | --- |
| Volume expansion, first order (10⁻⁶/K) | 40.3 | ±1.7 | supercell, mesh and strain; the two theories |
| Volume expansion, quasi-harmonic over volume (10⁻⁶/K) | 38.6 | ±1.7 | the two theories; the fit's range |
| Grüneisen parameter, αBV/Cv | 0.62 | ±0.03 | supercell, mesh and strain; the two theories |
| Cp (J/(K mol of atoms)) | 21.93 | ±0.02 | supercell, mesh and strain; the expansion's bar |
| Vibrational entropy (J/(K mol of atoms)) | 25.44 | ±0.01 | supercell, mesh and strain |
| Static bulk modulus (GPa) | 28.2 | ±0.1 | supercell, mesh and strain |
| Bulk modulus, quasi-harmonic over volume (GPa) | 26.4 | ±0.3 | the fit's range |
| Cp (J/(g K)) | 0.511 | ±0.001 | supercell, mesh and strain; the expansion's bar |
| Debye temperature of the hot limit, from the mean square frequency (K) | 519 | not calculated | nothing |

The linear expansion of S42 at 300 K, to first order and in 10⁻⁶/K, is:

| Run | Along a | Along b | Along c | Least principal value | Middle | Greatest |
| --- | --- | --- | --- | --- | --- | --- |
| Main | 9.9 | 14.6 | 15.7 | 9.9 | 14.6 | 15.8 |
| Repeated with other settings | 10.0 | 14.9 | 15.5 | 10.0 | 14.8 | 15.6 |

No bar covers anharmonicity beyond the quasi-harmonic level or the functional's error. The potential has no spins, so magnetic order, its heat capacity and its coupling to the lattice are left out. No separate long-range electric term is added to the phonons, so the splitting of longitudinal from transverse optical modes is missing at Γ and rough near it. Values above room temperature assume that the phase survives. The electrons' heat capacity is left out.

## Thermal conductivity of the lattice of polymorph S42

The phonons here are calculated in the learned interatomic potential that was used for the structure search.

Phonons carry heat in two ways. Each mode travels as a particle until it is scattered, which gives κ = Σ c·v·v·τ/V from its heat capacity c, group velocity v and lifetime τ. Where branches lie closer together than their widths, heat also passes between them like a wave. That second part, the coherence, comes from the terms of the Green–Kubo formula that join two different branches at one wave vector, each weighted by a Lorentzian of their difference in frequency with the sum of their widths. It is negligible in simple crystals, but its share grows with temperature, and it can dominate in large or soft cells. Both need the modes' widths, and so the cubic part of the energy.

### Polymorph S42

The structure (56 atoms in the primitive cell) is at rest in the potential, and its harmonic constants come from a supercell of 2072 atoms.

#### How anharmonic it is

Six supercells were drawn at each temperature from the harmonic phonons' own distribution of displacements, with zero-point motion and without modes under 0.3 THz. The measure is the rms of the force that the harmonic constants miss, over the rms of the whole force. The test's supercell is smaller than the phonons', and has harmonic constants of its own. Perturbation theory is taken here to be rough where that passes 0.4.

| T (K) | All atoms | P | S | Cl | Ti | V | Nb | Ta |
| --- | --- | --- | --- | --- | --- | --- | --- | --- |
| 100 | 0.154 | 0.153 | 0.152 | 0.178 | 0.159 | 0.163 | 0.144 | 0.148 |
| 300 | 0.200 | 0.179 | 0.192 | 0.224 | 0.221 | 0.197 | 0.190 | 0.212 |
| 600 | 0.284 | 0.274 | 0.264 | 0.332 | 0.334 | 0.268 | 0.262 | 0.291 |

#### Third-order force constants

Each atom of the primitive cell was moved by ±0.03 Å along each axis, together with each atom within 5.73 Å of it, in a supercell of 112 atoms. That took 77,472 supercells. From the force F on a third atom, Φ = −[F(+,+) − F(+,−) − F(−,+) + F(−,−)]/(4h²), where h is the step. The constants were kept for the 44,048 ordered sets of three atoms, the first in the primitive cell, that all lie within that range of one another. They should not depend on the order of the three, and averaging over the orders changed them by 1.34%. They should also sum to zero over any one atom, since moving the whole crystal costs nothing. The cut-off breaks that rule slightly, and restoring it changed them by 2.11%.

#### Widths

A mode decays into two others, or merges with one, at a rate given by the golden rule, and its width is that rate over 2π. The sum runs over a mesh of 72 wave vectors, of which 38 are distinct, with tetrahedra for the conservation of energy. Natural isotopes add a width that doesn't depend on temperature. Widths here are full widths in THz, and a lifetime is τ = 1/(2π × width). These are the optical modes at Γ. The rule fails for a mode that is wider than its frequency, and overstates the isotopes' width in a flat branch. No separate long-range electric term is added to the phonons, so the splitting of longitudinal from transverse optical modes is missing at Γ and rough near it.

| Mode | THz | Width at 100 K | 300 K | 600 K | From isotopes | Lifetime at 300 K (ps) |
| --- | --- | --- | --- | --- | --- | --- |
| 4 | 1.16 | 0.0021 | 0.0085 | 0.0176 | 0.0000 | 18.8 |
| 5 | 1.27 | 0.0019 | 0.0082 | 0.0171 | 0.0000 | 19.5 |
| 6 | 1.30 | 0.0033 | 0.0128 | 0.0266 | 0.0000 | 12.4 |
| 7 | 1.71 | 0.0052 | 0.0216 | 0.0451 | 0.0000 | 7.35 |
| 8 | 1.87 | 0.0025 | 0.0105 | 0.0221 | 0.0001 | 15.1 |
| 9 | 1.97 | 0.0048 | 0.0195 | 0.0406 | 0.0000 | 8.13 |
| 10 | 2.29 | 0.0048 | 0.0201 | 0.0421 | 0.0001 | 7.86 |
| 11 | 2.39 | 0.0068 | 0.0259 | 0.0534 | 0.0001 | 6.12 |
| 12 | 2.69 | 0.0044 | 0.0193 | 0.0405 | 0.0001 | 8.19 |
| 13 | 2.76 | 0.0056 | 0.0249 | 0.0522 | 0.0001 | 6.37 |
| 14 | 2.82 | 0.0048 | 0.0212 | 0.0445 | 0.0003 | 7.38 |
| 15 | 2.95 | 0.0052 | 0.0241 | 0.0509 | 0.0004 | 6.51 |
| 16 | 2.98 | 0.0041 | 0.0202 | 0.0431 | 0.0004 | 7.72 |
| 17 | 3.10 | 0.0060 | 0.0282 | 0.0597 | 0.0004 | 5.57 |
| 18 | 3.14 | 0.0062 | 0.0271 | 0.0568 | 0.0008 | 5.71 |
| 19 | 3.27 | 0.0061 | 0.0273 | 0.0573 | 0.0011 | 5.60 |
| 20 | 3.36 | 0.0070 | 0.0334 | 0.0708 | 0.0007 | 4.67 |
| 21 | 3.38 | 0.0048 | 0.0215 | 0.0452 | 0.0010 | 7.06 |
| 22 | 3.44 | 0.0057 | 0.0260 | 0.0547 | 0.0014 | 5.83 |
| 23 | 3.47 | 0.0069 | 0.0311 | 0.0654 | 0.0019 | 4.82 |
| 24 | 3.58 | 0.0069 | 0.0304 | 0.0639 | 0.0005 | 5.14 |
| 25 | 3.60 | 0.0086 | 0.0371 | 0.0778 | 0.0015 | 4.13 |
| 26 | 3.73 | 0.0091 | 0.0434 | 0.0920 | 0.0008 | 3.60 |
| 27 | 3.80 | 0.0086 | 0.0374 | 0.0783 | 0.0020 | 4.04 |
| 28 | 3.93 | 0.0068 | 0.0303 | 0.0638 | 0.0018 | 4.96 |
| 29 | 3.99 | 0.0088 | 0.0379 | 0.0794 | 0.0017 | 4.01 |
| 30 | 4.05 | 0.0092 | 0.0382 | 0.0797 | 0.0020 | 3.96 |
| 31 | 4.08 | 0.0124 | 0.0504 | 0.1049 | 0.0014 | 3.07 |
| 32 | 4.15 | 0.0105 | 0.0440 | 0.0921 | 0.0015 | 3.50 |
| 33 | 4.23 | 0.0106 | 0.0445 | 0.0930 | 0.0027 | 3.38 |
| 34 | 4.27 | 0.0103 | 0.0425 | 0.0889 | 0.0015 | 3.62 |
| 35 | 4.34 | 0.0089 | 0.0355 | 0.0737 | 0.0035 | 4.08 |
| 36 | 4.35 | 0.0107 | 0.0446 | 0.0931 | 0.0018 | 3.43 |
| 37 | 4.40 | 0.0184 | 0.0736 | 0.1532 | 0.0023 | 2.10 |
| 38 | 4.45 | 0.0114 | 0.0487 | 0.1022 | 0.0010 | 3.20 |
| 39 | 4.47 | 0.0105 | 0.0443 | 0.0929 | 0.0014 | 3.48 |
| 40 | 4.51 | 0.0122 | 0.0531 | 0.1115 | 0.0012 | 2.93 |
| 41 | 4.59 | 0.0146 | 0.0628 | 0.1318 | 0.0039 | 2.38 |
| 42 | 4.64 | 0.0151 | 0.0628 | 0.1313 | 0.0050 | 2.35 |
| 43 | 4.73 | 0.0104 | 0.0430 | 0.0897 | 0.0031 | 3.45 |
| 44 | 4.77 | 0.0155 | 0.0597 | 0.1238 | 0.0045 | 2.48 |
| 45 | 4.79 | 0.0101 | 0.0405 | 0.0842 | 0.0015 | 3.80 |
| 46 | 4.84 | 0.0123 | 0.0482 | 0.1000 | 0.0017 | 3.19 |
| 47 | 4.95 | 0.0216 | 0.1090 | 0.2317 | 0.0036 | 1.41 |
| 48 | 4.99 | 0.0226 | 0.1113 | 0.2363 | 0.0038 | 1.38 |
| 49 | 5.05 | 0.0175 | 0.0679 | 0.1407 | 0.0012 | 2.30 |
| 50 | 5.14 | 0.0138 | 0.0537 | 0.1115 | 0.0023 | 2.84 |
| 51 | 5.17 | 0.0133 | 0.0535 | 0.1114 | 0.0024 | 2.85 |
| 52 | 5.37 | 0.0254 | 0.0935 | 0.1929 | 0.0029 | 1.65 |
| 53 | 5.38 | 0.0237 | 0.0965 | 0.2012 | 0.0084 | 1.52 |
| 54 | 5.42 | 0.0258 | 0.1005 | 0.2087 | 0.0029 | 1.54 |
| 55 | 5.44 | 0.0248 | 0.0980 | 0.2037 | 0.0037 | 1.57 |
| 56 | 5.46 | 0.0182 | 0.0705 | 0.1463 | 0.0054 | 2.10 |
| 57 | 5.53 | 0.0182 | 0.0850 | 0.1801 | 0.0025 | 1.82 |
| 58 | 5.54 | 0.0176 | 0.0799 | 0.1691 | 0.0034 | 1.91 |
| 59 | 5.63 | 0.0188 | 0.0772 | 0.1611 | 0.0089 | 1.85 |
| 60 | 5.70 | 0.0146 | 0.0579 | 0.1208 | 0.0031 | 2.61 |
| 61 | 5.75 | 0.0160 | 0.0623 | 0.1295 | 0.0037 | 2.41 |
| 62 | 5.81 | 0.0157 | 0.0588 | 0.1215 | 0.0046 | 2.51 |
| 63 | 5.86 | 0.0284 | 0.1520 | 0.3273 | 0.0021 | 1.03 |
| 64 | 5.87 | 0.0225 | 0.0927 | 0.1942 | 0.0024 | 1.67 |
| 65 | 6.15 | 0.0166 | 0.0590 | 0.1214 | 0.0036 | 2.54 |
| 66 | 6.20 | 0.0198 | 0.0691 | 0.1420 | 0.0185 | 1.82 |
| 67 | 6.30 | 0.0188 | 0.0714 | 0.1479 | 0.0042 | 2.10 |
| 68 | 6.38 | 0.0204 | 0.0812 | 0.1696 | 0.0186 | 1.59 |
| 69 | 6.53 | 0.0164 | 0.0576 | 0.1183 | 0.0078 | 2.43 |
| 70 | 6.59 | 0.0173 | 0.0577 | 0.1176 | 0.0205 | 2.04 |
| 71 | 6.62 | 0.0196 | 0.0645 | 0.1316 | 0.0232 | 1.81 |
| 72 | 6.64 | 0.0162 | 0.0574 | 0.1183 | 0.0110 | 2.33 |
| 73 | 6.71 | 0.0188 | 0.0791 | 0.1667 | 0.0050 | 1.89 |
| 74 | 6.87 | 0.0226 | 0.0795 | 0.1637 | 0.0985 | 0.895 |
| 75 | 6.91 | 0.0224 | 0.0761 | 0.1555 | 0.0775 | 1.04 |
| 76 | 6.92 | 0.0273 | 0.1099 | 0.2297 | 0.0030 | 1.41 |
| 77 | 7.09 | 0.0261 | 0.0921 | 0.1893 | 0.0175 | 1.45 |
| 78 | 7.14 | 0.0245 | 0.0841 | 0.1728 | 0.0124 | 1.65 |
| 79 | 7.21 | 0.0244 | 0.0813 | 0.1660 | 0.0283 | 1.45 |
| 80 | 7.26 | 0.0251 | 0.0887 | 0.1823 | 0.0209 | 1.45 |
| 81 | 7.40 | 0.0246 | 0.0829 | 0.1703 | 0.0153 | 1.62 |
| 82 | 7.44 | 0.0222 | 0.0770 | 0.1582 | 0.0158 | 1.71 |
| 83 | 7.44 | 0.0231 | 0.0791 | 0.1623 | 0.0055 | 1.88 |
| 84 | 7.46 | 0.0225 | 0.0812 | 0.1678 | 0.0013 | 1.93 |
| 85 | 7.52 | 0.0246 | 0.0836 | 0.1715 | 0.0119 | 1.67 |
| 86 | 7.55 | 0.0254 | 0.0870 | 0.1789 | 0.0113 | 1.62 |
| 87 | 7.65 | 0.0216 | 0.0898 | 0.1944 | 0.0136 | 1.54 |
| 88 | 7.72 | 0.0201 | 0.0652 | 0.1339 | 0.0109 | 2.09 |
| 89 | 7.84 | 0.0189 | 0.0616 | 0.1268 | 0.0192 | 1.97 |
| 90 | 7.84 | 0.0174 | 0.0602 | 0.1257 | 0.0420 | 1.56 |
| 91 | 7.87 | 0.0292 | 0.0894 | 0.1817 | 0.0029 | 1.72 |
| 92 | 7.87 | 0.0180 | 0.0666 | 0.1413 | 0.0040 | 2.25 |
| 93 | 7.98 | 0.0229 | 0.0705 | 0.1423 | 0.0314 | 1.56 |
| 94 | 8.05 | 0.0235 | 0.0771 | 0.1584 | 0.0172 | 1.69 |
| 95 | 8.11 | 0.0239 | 0.0788 | 0.1617 | 0.0039 | 1.92 |
| 96 | 8.13 | 0.0265 | 0.0746 | 0.1494 | 0.0071 | 1.95 |
| 97 | 8.18 | 0.0225 | 0.0768 | 0.1603 | 0.0137 | 1.76 |
| 98 | 8.20 | 0.0238 | 0.0699 | 0.1415 | 0.0192 | 1.79 |
| 99 | 8.30 | 0.0360 | 0.1041 | 0.2100 | 0.0026 | 1.49 |
| 100 | 8.36 | 0.0445 | 0.1218 | 0.2429 | 0.0106 | 1.20 |
| 101 | 8.46 | 0.0463 | 0.1289 | 0.2592 | 0.0041 | 1.20 |
| 102 | 8.49 | 0.0399 | 0.1257 | 0.2586 | 0.0047 | 1.22 |
| 103 | 8.57 | 0.0256 | 0.0846 | 0.1746 | 0.0119 | 1.65 |
| 104 | 8.59 | 0.0273 | 0.0998 | 0.2118 | 0.0042 | 1.53 |
| 105 | 8.63 | 0.0454 | 0.1442 | 0.2985 | 0.0047 | 1.07 |
| 106 | 8.66 | 0.0362 | 0.1132 | 0.2331 | 0.0049 | 1.35 |
| 107 | 8.70 | 0.0214 | 0.0739 | 0.1551 | 0.0160 | 1.77 |
| 108 | 8.71 | 0.0239 | 0.0797 | 0.1668 | 0.0141 | 1.70 |
| 109 | 8.77 | 0.0295 | 0.0920 | 0.1900 | 0.0204 | 1.42 |
| 110 | 8.85 | 0.0305 | 0.0862 | 0.1732 | 0.0170 | 1.54 |
| 111 | 8.90 | 0.0314 | 0.0909 | 0.1840 | 0.0121 | 1.55 |
| 112 | 8.98 | 0.0411 | 0.1086 | 0.2159 | 0.0026 | 1.43 |
| 113 | 9.02 | 0.0358 | 0.1374 | 0.2862 | 0.0108 | 1.07 |
| 114 | 9.07 | 0.0249 | 0.0717 | 0.1452 | 0.0022 | 2.15 |
| 115 | 9.09 | 0.0355 | 0.0958 | 0.1906 | 0.0066 | 1.55 |
| 116 | 9.13 | 0.0220 | 0.0604 | 0.1215 | 0.0125 | 2.18 |
| 117 | 9.20 | 0.0252 | 0.0668 | 0.1327 | 0.0018 | 2.32 |
| 118 | 9.23 | 0.0436 | 0.1149 | 0.2283 | 0.0076 | 1.30 |
| 119 | 9.26 | 0.0412 | 0.1047 | 0.2060 | 0.0050 | 1.45 |
| 120 | 9.34 | 0.0448 | 0.1142 | 0.2249 | 0.0036 | 1.35 |
| 121 | 9.39 | 0.0408 | 0.1016 | 0.1994 | 0.0181 | 1.33 |
| 122 | 9.45 | 0.0400 | 0.1034 | 0.2042 | 0.0045 | 1.47 |
| 123 | 9.56 | 0.0401 | 0.1011 | 0.1989 | 0.2679 | 0.431 |
| 124 | 9.66 | 0.0479 | 0.1168 | 0.2286 | 0.0290 | 1.09 |
| 125 | 9.76 | 0.0502 | 0.1226 | 0.2401 | 0.0117 | 1.18 |
| 126 | 9.79 | 0.0638 | 0.1547 | 0.3029 | 0.0338 | 0.844 |
| 127 | 9.82 | 0.0759 | 0.1802 | 0.3519 | 0.0098 | 0.838 |
| 128 | 9.86 | 0.0454 | 0.1142 | 0.2252 | 0.0155 | 1.23 |
| 129 | 9.91 | 0.0581 | 0.1371 | 0.2668 | 0.0137 | 1.06 |
| 130 | 9.98 | 0.0428 | 0.1027 | 0.2007 | 0.0095 | 1.42 |
| 131 | 10.01 | 0.0220 | 0.0541 | 0.1061 | 0.0282 | 1.93 |
| 132 | 10.09 | 0.0325 | 0.0771 | 0.1501 | 0.0592 | 1.17 |
| 133 | 10.13 | 0.0493 | 0.1164 | 0.2266 | 0.0071 | 1.29 |
| 134 | 10.18 | 0.0419 | 0.0979 | 0.1901 | 0.0035 | 1.57 |
| 135 | 10.25 | 0.0542 | 0.1260 | 0.2446 | 0.0016 | 1.25 |
| 136 | 10.39 | 0.0349 | 0.0820 | 0.1593 | 0.0218 | 1.53 |
| 137 | 10.40 | 0.0462 | 0.1073 | 0.2082 | 0.0496 | 1.01 |
| 138 | 10.48 | 0.0725 | 0.1692 | 0.3284 | 0.0743 | 0.654 |
| 139 | 10.49 | 0.0676 | 0.1583 | 0.3072 | 0.0508 | 0.761 |
| 140 | 10.61 | 0.0584 | 0.1319 | 0.2548 | 0.0470 | 0.890 |
| 141 | 10.67 | 0.0601 | 0.1374 | 0.2659 | 0.0101 | 1.08 |
| 142 | 10.80 | 0.0700 | 0.1595 | 0.3085 | 0.0207 | 0.884 |
| 143 | 10.83 | 0.0480 | 0.1092 | 0.2110 | 0.0382 | 1.08 |
| 144 | 10.89 | 0.0600 | 0.1355 | 0.2617 | 0.0238 | 0.999 |
| 145 | 11.00 | 0.0595 | 0.1332 | 0.2569 | 0.0717 | 0.777 |
| 146 | 11.06 | 0.0498 | 0.1125 | 0.2172 | 0.0293 | 1.12 |
| 147 | 11.22 | 0.0631 | 0.1397 | 0.2690 | 0.0194 | 1.000 |
| 148 | 11.38 | 0.0874 | 0.1929 | 0.3711 | 0.0219 | 0.741 |
| 149 | 11.51 | 0.1134 | 0.2435 | 0.4664 | 0.0248 | 0.593 |
| 150 | 11.72 | 0.1738 | 0.3681 | 0.7035 | 0.0193 | 0.411 |
| 151 | 11.86 | 0.1358 | 0.2881 | 0.5505 | 0.0288 | 0.502 |
| 152 | 11.90 | 0.1040 | 0.2214 | 0.4233 | 0.0136 | 0.677 |
| 153 | 12.00 | 0.0976 | 0.2072 | 0.3958 | 0.0000 | 0.768 |
| 154 | 12.48 | 0.0514 | 0.1106 | 0.2116 | 0.1750 | 0.557 |
| 155 | 13.02 | 0.1145 | 0.2295 | 0.4340 | 0.0228 | 0.631 |
| 156 | 13.12 | 0.1130 | 0.2289 | 0.4334 | 0.0513 | 0.568 |
| 157 | 13.69 | 0.0288 | 0.0558 | 0.1048 | 0.2188 | 0.580 |
| 158 | 14.34 | 0.0352 | 0.0662 | 0.1237 | 0.0047 | 2.24 |
| 159 | 14.59 | 0.0473 | 0.0871 | 0.1620 | the rule fails | none |
| 160 | 15.20 | 0.1120 | 0.1994 | 0.3681 | the rule fails | none |
| 161 | 16.24 | 0.0836 | 0.1413 | 0.2576 | the rule fails | none |
| 162 | 16.32 | 0.1398 | 0.2354 | 0.4286 | 0.5964 | 0.191 |
| 163 | 16.62 | 0.0621 | 0.1037 | 0.1884 | 0.0000 | 1.53 |
| 164 | 16.71 | 0.1308 | 0.2163 | 0.3921 | 0.3676 | 0.273 |
| 165 | 16.75 | 0.0661 | 0.1095 | 0.1984 | 0.2418 | 0.453 |
| 166 | 16.76 | 0.1167 | 0.1930 | 0.3497 | 0.3925 | 0.272 |
| 167 | 17.08 | 0.0950 | 0.1556 | 0.2810 | 0.0397 | 0.815 |
| 168 | 17.09 | 0.1211 | 0.1984 | 0.3585 | 0.0000 | 0.802 |

Over the whole mesh at 300 K, with the branches numbered by frequency and the means weighted by heat capacity:

| Branch | Mean THz | Heat capacity (kJ/(m³ K)) | Mean speed (km/s) | Mean width (THz) | Particle conductivity (mW/(m K)) |
| --- | --- | --- | --- | --- | --- |
| 1 | 1.11 | 12.2 | 1.730 | 0.0096 | 477.2 |
| 2 | 1.27 | 12.2 | 1.745 | 0.0109 | 380.8 |
| 3 | 1.40 | 12.2 | 1.583 | 0.0127 | 267.1 |
| 4 | 1.52 | 12.4 | 1.305 | 0.0141 | 126.0 |
| 5 | 1.67 | 12.4 | 1.532 | 0.0182 | 201.2 |
| 6 | 1.77 | 12.4 | 1.092 | 0.0200 | 109.6 |
| 7 | 1.92 | 12.3 | 1.502 | 0.0196 | 125.4 |
| 8 | 2.07 | 12.3 | 0.850 | 0.0202 | 50.3 |
| 9 | 2.33 | 12.3 | 1.117 | 0.0212 | 68.2 |
| 10 | 2.46 | 12.3 | 0.819 | 0.0235 | 24.2 |
| 11 | 2.59 | 12.3 | 0.622 | 0.0289 | 11.6 |
| 12 | 2.71 | 12.3 | 0.648 | 0.0284 | 12.8 |
| 13 | 2.82 | 12.2 | 0.374 | 0.0307 | 4.1 |
| 14 | 2.90 | 12.2 | 0.282 | 0.0268 | 2.8 |
| 15 | 2.97 | 12.2 | 0.309 | 0.0293 | 2.8 |
| 16 | 3.03 | 12.2 | 0.280 | 0.0288 | 2.3 |
| 17 | 3.11 | 12.2 | 0.241 | 0.0271 | 2.2 |
| 18 | 3.16 | 12.2 | 0.381 | 0.0295 | 4.2 |
| 19 | 3.24 | 12.2 | 0.361 | 0.0291 | 4.0 |
| 20 | 3.29 | 12.2 | 0.328 | 0.0315 | 2.8 |
| 21 | 3.36 | 12.2 | 0.306 | 0.0335 | 2.3 |
| 22 | 3.41 | 12.1 | 0.264 | 0.0321 | 2.1 |
| 23 | 3.47 | 12.1 | 0.290 | 0.0343 | 2.3 |
| 24 | 3.52 | 12.1 | 0.357 | 0.0344 | 3.1 |
| 25 | 3.58 | 12.1 | 0.334 | 0.0369 | 3.0 |
| 26 | 3.65 | 12.1 | 0.401 | 0.0389 | 3.7 |
| 27 | 3.72 | 12.1 | 0.300 | 0.0385 | 2.2 |
| 28 | 3.79 | 12.1 | 0.467 | 0.0371 | 4.9 |
| 29 | 3.85 | 12.1 | 0.422 | 0.0391 | 3.7 |
| 30 | 3.92 | 12.0 | 0.326 | 0.0427 | 2.4 |
| 31 | 3.98 | 12.0 | 0.409 | 0.0442 | 3.1 |
| 32 | 4.03 | 12.0 | 0.333 | 0.0425 | 2.3 |
| 33 | 4.08 | 12.0 | 0.448 | 0.0420 | 4.3 |
| 34 | 4.14 | 12.0 | 0.368 | 0.0413 | 3.0 |
| 35 | 4.18 | 12.0 | 0.374 | 0.0432 | 2.7 |
| 36 | 4.23 | 12.0 | 0.362 | 0.0459 | 2.5 |
| 37 | 4.27 | 12.0 | 0.330 | 0.0482 | 2.1 |
| 38 | 4.31 | 12.0 | 0.305 | 0.0508 | 1.8 |
| 39 | 4.36 | 12.0 | 0.309 | 0.0523 | 1.8 |
| 40 | 4.41 | 11.9 | 0.342 | 0.0502 | 1.9 |
| 41 | 4.47 | 11.9 | 0.357 | 0.0561 | 1.9 |
| 42 | 4.52 | 11.9 | 0.354 | 0.0561 | 2.1 |
| 43 | 4.57 | 11.9 | 0.406 | 0.0499 | 3.2 |
| 44 | 4.63 | 11.9 | 0.361 | 0.0508 | 2.2 |
| 45 | 4.67 | 11.9 | 0.426 | 0.0528 | 3.0 |
| 46 | 4.72 | 11.9 | 0.315 | 0.0513 | 1.8 |
| 47 | 4.79 | 11.9 | 0.372 | 0.0658 | 2.2 |
| 48 | 4.84 | 11.8 | 0.386 | 0.0680 | 2.2 |
| 49 | 4.91 | 11.8 | 0.459 | 0.0569 | 3.3 |
| 50 | 4.98 | 11.8 | 0.387 | 0.0603 | 2.3 |
| 51 | 5.10 | 11.8 | 0.230 | 0.0733 | 0.5 |
| 52 | 5.21 | 11.8 | 0.269 | 0.0779 | 0.7 |
| 53 | 5.31 | 11.7 | 0.231 | 0.0851 | 0.5 |
| 54 | 5.34 | 11.7 | 0.271 | 0.0877 | 0.7 |
| 55 | 5.41 | 11.7 | 0.267 | 0.0859 | 1.0 |
| 56 | 5.46 | 11.7 | 0.277 | 0.0769 | 1.1 |
| 57 | 5.54 | 11.7 | 0.151 | 0.0764 | 0.3 |
| 58 | 5.62 | 11.6 | 0.328 | 0.0809 | 1.1 |
| 59 | 5.68 | 11.6 | 0.601 | 0.0859 | 3.4 |
| 60 | 5.76 | 11.6 | 0.548 | 0.0737 | 3.9 |
| 61 | 5.83 | 11.6 | 0.504 | 0.0718 | 3.3 |
| 62 | 6.01 | 11.5 | 0.665 | 0.0643 | 6.0 |
| 63 | 6.09 | 11.5 | 0.729 | 0.0926 | 6.4 |
| 64 | 6.16 | 11.5 | 0.401 | 0.0841 | 1.9 |
| 65 | 6.29 | 11.4 | 0.563 | 0.0888 | 4.1 |
| 66 | 6.38 | 11.4 | 0.934 | 0.0918 | 8.2 |
| 67 | 6.45 | 11.4 | 0.368 | 0.1427 | 1.0 |
| 68 | 6.53 | 11.4 | 0.478 | 0.1189 | 1.9 |
| 69 | 6.64 | 11.3 | 0.439 | 0.0756 | 2.3 |
| 70 | 6.69 | 11.3 | 0.307 | 0.0864 | 1.2 |
| 71 | 6.74 | 11.3 | 0.506 | 0.0874 | 2.7 |
| 72 | 6.80 | 11.3 | 0.153 | 0.0917 | 0.3 |
| 73 | 6.85 | 11.3 | 0.234 | 0.0937 | 0.5 |
| 74 | 6.91 | 11.3 | 0.089 | 0.1103 | 0.1 |
| 75 | 6.96 | 11.2 | 0.233 | 0.1039 | 0.4 |
| 76 | 7.04 | 11.2 | 0.225 | 0.0943 | 0.5 |
| 77 | 7.12 | 11.2 | 0.095 | 0.1112 | 0.1 |
| 78 | 7.20 | 11.2 | 0.292 | 0.1124 | 0.7 |
| 79 | 7.24 | 11.1 | 0.177 | 0.0975 | 0.3 |
| 80 | 7.29 | 11.1 | 0.144 | 0.1114 | 0.2 |
| 81 | 7.36 | 11.1 | 0.132 | 0.0874 | 0.2 |
| 82 | 7.39 | 11.1 | 0.182 | 0.1068 | 0.3 |
| 83 | 7.43 | 11.1 | 0.169 | 0.1037 | 0.2 |
| 84 | 7.51 | 11.1 | 0.187 | 0.1059 | 0.3 |
| 85 | 7.56 | 11.0 | 0.362 | 0.0971 | 1.1 |
| 86 | 7.61 | 11.0 | 0.122 | 0.1013 | 0.1 |
| 87 | 7.69 | 11.0 | 0.180 | 0.1045 | 0.3 |
| 88 | 7.74 | 11.0 | 0.108 | 0.1094 | 0.1 |
| 89 | 7.81 | 10.9 | 0.123 | 0.0995 | 0.1 |
| 90 | 7.83 | 10.9 | 0.110 | 0.1027 | 0.1 |
| 91 | 7.90 | 10.9 | 0.153 | 0.0931 | 0.2 |
| 92 | 7.94 | 10.9 | 0.208 | 0.0849 | 0.5 |
| 93 | 7.98 | 10.9 | 0.243 | 0.0886 | 0.6 |
| 94 | 8.03 | 10.9 | 0.398 | 0.0955 | 1.4 |
| 95 | 8.06 | 10.9 | 0.290 | 0.0951 | 0.8 |
| 96 | 8.10 | 10.8 | 0.300 | 0.0929 | 1.1 |
| 97 | 8.14 | 10.8 | 0.218 | 0.0927 | 0.5 |
| 98 | 8.17 | 10.8 | 0.201 | 0.0937 | 0.5 |
| 99 | 8.21 | 10.8 | 0.220 | 0.1010 | 0.4 |
| 100 | 8.26 | 10.8 | 0.188 | 0.1113 | 0.3 |
| 101 | 8.29 | 10.8 | 0.223 | 0.1124 | 0.3 |
| 102 | 8.35 | 10.8 | 0.308 | 0.0982 | 0.8 |
| 103 | 8.41 | 10.7 | 0.399 | 0.0967 | 1.4 |
| 104 | 8.45 | 10.7 | 0.334 | 0.1004 | 1.0 |
| 105 | 8.49 | 10.7 | 0.374 | 0.1120 | 1.4 |
| 106 | 8.55 | 10.7 | 0.345 | 0.1141 | 0.8 |
| 107 | 8.59 | 10.7 | 0.250 | 0.1209 | 0.4 |
| 108 | 8.62 | 10.6 | 0.213 | 0.1073 | 0.3 |
| 109 | 8.67 | 10.6 | 0.238 | 0.1038 | 0.5 |
| 110 | 8.74 | 10.6 | 0.299 | 0.1205 | 0.9 |
| 111 | 8.78 | 10.6 | 0.329 | 0.1096 | 0.9 |
| 112 | 8.83 | 10.6 | 0.412 | 0.0935 | 1.6 |
| 113 | 8.90 | 10.5 | 0.444 | 0.1335 | 2.7 |
| 114 | 8.96 | 10.5 | 0.251 | 0.0930 | 0.6 |
| 115 | 9.04 | 10.5 | 0.153 | 0.0954 | 0.2 |
| 116 | 9.11 | 10.5 | 0.113 | 0.1064 | 0.1 |
| 117 | 9.15 | 10.4 | 0.146 | 0.1082 | 0.2 |
| 118 | 9.19 | 10.4 | 0.176 | 0.1275 | 0.2 |
| 119 | 9.25 | 10.4 | 0.200 | 0.1198 | 0.2 |
| 120 | 9.29 | 10.4 | 0.142 | 0.1215 | 0.1 |
| 121 | 9.37 | 10.4 | 0.113 | 0.1187 | 0.1 |
| 122 | 9.42 | 10.3 | 0.137 | 0.1398 | 0.1 |
| 123 | 9.56 | 10.3 | 0.160 | 0.1860 | 0.2 |
| 124 | 9.62 | 10.3 | 0.166 | 0.1376 | 0.1 |
| 125 | 9.67 | 10.2 | 0.222 | 0.1340 | 0.3 |
| 126 | 9.71 | 10.2 | 0.254 | 0.1572 | 0.4 |
| 127 | 9.74 | 10.2 | 0.262 | 0.1594 | 0.4 |
| 128 | 9.78 | 10.2 | 0.193 | 0.1597 | 0.2 |
| 129 | 9.84 | 10.2 | 0.184 | 0.1793 | 0.2 |
| 130 | 9.89 | 10.1 | 0.141 | 0.1841 | 0.1 |
| 131 | 9.93 | 10.1 | 0.181 | 0.1439 | 0.2 |
| 132 | 10.02 | 10.1 | 0.227 | 0.1259 | 0.3 |
| 133 | 10.04 | 10.1 | 0.254 | 0.1407 | 0.3 |
| 134 | 10.09 | 10.1 | 0.141 | 0.1243 | 0.2 |
| 135 | 10.14 | 10.0 | 0.284 | 0.1504 | 0.4 |
| 136 | 10.29 | 10.0 | 0.255 | 0.1305 | 0.4 |
| 137 | 10.38 | 9.9 | 0.118 | 0.1627 | 0.1 |
| 138 | 10.44 | 9.9 | 0.114 | 0.1805 | 0.1 |
| 139 | 10.46 | 9.9 | 0.106 | 0.2613 | 0.0 |
| 140 | 10.58 | 9.9 | 0.078 | 0.1856 | 0.0 |
| 141 | 10.63 | 9.8 | 0.077 | 0.1649 | 0.0 |
| 142 | 10.71 | 9.8 | 0.219 | 0.1813 | 0.2 |
| 143 | 10.80 | 9.8 | 0.121 | 0.1794 | 0.1 |
| 144 | 10.88 | 9.7 | 0.111 | 0.3108 | 0.0 |
| 145 | 10.95 | 9.7 | 0.149 | 0.1682 | 0.1 |
| 146 | 11.01 | 9.7 | 0.228 | 0.1854 | 0.4 |
| 147 | 11.13 | 9.6 | 0.279 | 0.2038 | 0.5 |
| 148 | 11.22 | 9.6 | 0.461 | 0.2023 | 0.8 |
| 149 | 11.30 | 9.5 | 0.332 | 0.2098 | 0.6 |
| 150 | 11.48 | 9.5 | 0.687 | 0.2458 | 1.6 |
| 151 | 11.63 | 9.4 | 0.654 | 0.2443 | 1.3 |
| 152 | 11.68 | 9.4 | 0.615 | 0.2356 | 1.1 |
| 153 | 11.83 | 9.3 | 0.339 | 0.2371 | 0.3 |
| 154 | 12.46 | 9.0 | 0.055 | 0.2600 | 0.0 |
| 155 | 12.76 | 8.9 | 0.668 | 0.2218 | 1.4 |
| 156 | 12.93 | 8.8 | 0.498 | 0.2180 | 0.8 |
| 157 | 13.65 | 8.5 | 0.099 | 0.1761 | 0.0 |
| 158 | 14.37 | 8.2 | 0.069 | 0.2326 | 0.0 |
| 159 | 14.57 | 8.1 | 0.032 | the rule fails | 0.0 |
| 160 | 15.20 | 7.8 | 0.004 | the rule fails | 0.0 |
| 161 | 16.24 | 7.3 | 0.008 | the rule fails | 0.0 |
| 162 | 16.35 | 7.2 | 0.078 | 0.5873 | 0.0 |
| 163 | 16.56 | 7.2 | 0.148 | 0.3025 | 0.0 |
| 164 | 16.70 | 7.1 | 0.098 | 0.4790 | 0.0 |
| 165 | 16.77 | 7.1 | 0.129 | 0.3795 | 0.0 |
| 166 | 16.80 | 7.0 | 0.110 | 0.3645 | 0.0 |
| 167 | 17.00 | 7.0 | 0.207 | 0.2159 | 0.1 |
| 168 | 17.01 | 6.9 | 0.190 | 0.2720 | 0.1 |

The heat capacity comes to 1.82 MJ/(m³ K), and the last column to 2.05 W/(m K). The mean mode moves at 0.36 km/s and has a width of 0.15 THz, against a mean spacing between branches of 17.08/168 = 0.10 THz. Weighted by the particle conductivity, the median speed is 2.21 km/s, the median lifetime 16 ps and the median mean free path 41 nm.

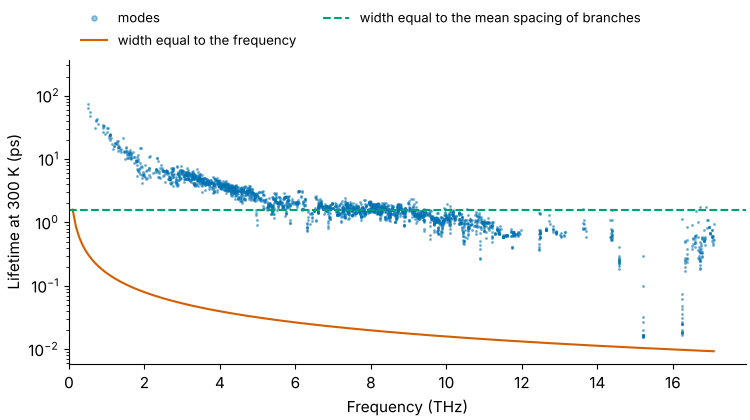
The lifetimes at 300 K of 2,500 modes of S42, picked at random from the mesh's distinct wave vectors. Modes below the dashed line overlap their neighbours, as do some above it where branches crowd. Below the solid line a mode would hardly oscillate, and none of those drawn lies there. The short lifetimes in flat branches from 14.6 THz up are probably artefacts of the rule for isotopes, which fails there.

#### The conductivity

Conductivities are in W/(m K). x, y and z are the Cartesian axes in which the conventional cell's unit vectors are a = (1.000, 0.000, 0.000), b = (0.000, 1.000, 0.003), c = (0.001, 0.140, 0.990).

| T (K) | xx | yy | zz | yz | xz | xy | Mean as particles | Mean between branches | Mean in total | Width ÷ frequency, capped at 100%, mean by heat capacity |
| --- | --- | --- | --- | --- | --- | --- | --- | --- | --- | --- |
| 50 | 51.995 | 8.697 | 13.569 | 4.363 | −0.210 | −0.003 | 24.740 | 0.014 | 24.754 | 0.1% |
| 100 | 17.022 | 2.866 | 4.417 | 1.327 | −0.064 | −0.002 | 8.022 | 0.080 | 8.101 | 0.3% |
| 150 | 9.948 | 1.692 | 2.586 | 0.763 | −0.034 | 0.002 | 4.599 | 0.143 | 4.742 | 0.5% |
| 200 | 7.172 | 1.229 | 1.864 | 0.550 | −0.022 | 0.003 | 3.234 | 0.187 | 3.422 | 0.7% |
| 300 | 4.788 | 0.837 | 1.250 | 0.374 | −0.012 | 0.005 | 2.051 | 0.240 | 2.292 | 1.1% |
| 400 | 3.706 | 0.664 | 0.976 | 0.296 | −0.008 | 0.005 | 1.511 | 0.271 | 1.782 | 1.5% |
| 500 | 3.081 | 0.568 | 0.822 | 0.251 | −0.006 | 0.005 | 1.199 | 0.291 | 1.490 | 1.9% |
| 600 | 2.672 | 0.507 | 0.723 | 0.222 | −0.005 | 0.006 | 0.995 | 0.306 | 1.301 | 2.3% |
| 750 | 2.268 | 0.451 | 0.629 | 0.193 | −0.003 | 0.006 | 0.794 | 0.323 | 1.116 | 2.9% |
| 900 | 2.001 | 0.416 | 0.570 | 0.174 | −0.002 | 0.006 | 0.660 | 0.335 | 0.995 | 3.5% |

At 300 K the principal values are 0.617, 1.47 and 4.79, and the terms between branches give 10% of the mean. From 300 to 600 K the mean goes as T to the power −0.82, where particles with a classical heat capacity would give −1. The value at 50 K hangs on few modes, and is the least sure.

With the heat capacity C, the mean conductivity gives the diffusivity κ/C, which sets how fast a change of temperature spreads, and the effusivity √(κC), which sets how much heat a surface takes up.

| T (K) | κ (W/(m K)) | C (MJ/(m³ K)) | Diffusivity (mm²/s) | Effusivity (W √s/(m² K)) |
| --- | --- | --- | --- | --- |
| 100 | 8.10 | 0.909 | 8.91 | 2710 |
| 300 | 2.29 | 1.82 | 1.26 | 2040 |
| 600 | 1.30 | 2.02 | 0.645 | 1620 |

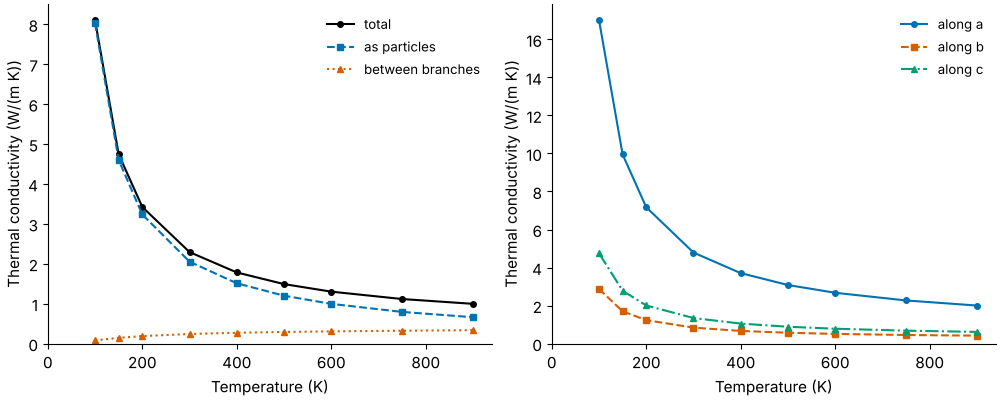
The lattice's thermal conductivity of S42, from the first run (on a mesh, with Lorentzian lines), as the mean over directions with its two parts (left), and in total along the conventional cell's axes (right).

#### Which phonons carry it

| Frequency (THz) | Particle conductivity at 300 K (mW/(m K)) |
| --- | --- |
| 0.00 to 0.85 | 576.3 |
| 0.85 to 1.71 | 962.7 |
| 1.71 to 2.56 | 288.5 |
| 2.56 to 3.42 | 55.4 |
| 3.42 to 4.27 | 44.6 |
| 4.27 to 5.13 | 31.9 |
| 5.13 to 5.98 | 19.4 |
| 5.98 to 6.84 | 32.8 |
| 6.84 to 7.69 | 4.9 |
| 7.69 to 8.54 | 10.8 |
| 8.54 to 9.40 | 10.8 |
| 9.40 to 10.25 | 3.6 |
| 10.25 to 11.11 | 1.7 |
| 11.11 to 11.96 | 5.6 |
| 11.96 to 12.82 | 0.9 |
| 12.82 to 13.67 | 1.4 |
| 13.67 to 14.53 | 0.0 |
| 14.53 to 15.38 | 0.0 |
| 15.38 to 16.23 | 0.0 |
| 16.23 to 17.09 | 0.3 |

| Mean free path up to (nm) | Share of the particle conductivity |
| --- | --- |
| 0.48 | 0.5% |
| 0.96 | 1.9% |
| 1.9 | 4.9% |
| 3.9 | 9.7% |
| 7.7 | 12.6% |
| 15 | 17.1% |
| 31 | 37.2% |
| 62 | 64.6% |
| 124 | 89.1% |

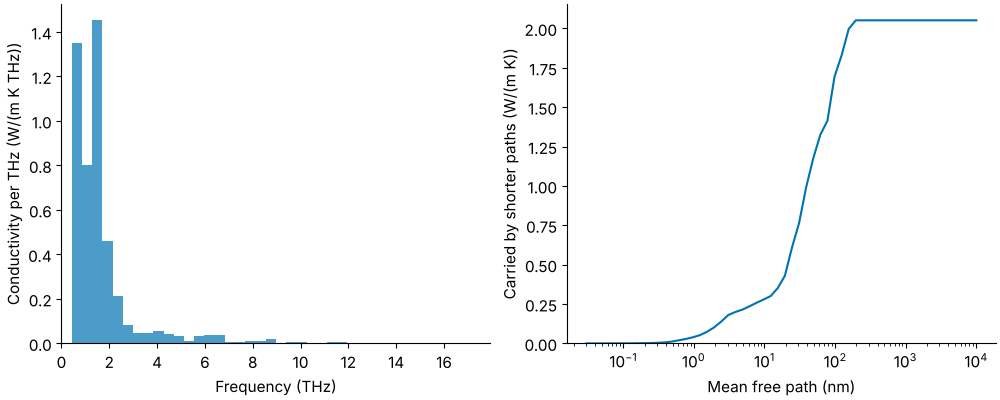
Which phonons of S42 carry the particle part of the conductivity at 300 K, by frequency (left) and accumulated over mean free path (right). Half of it comes from under 1.4 THz, and half from paths shorter than 41 nm.

Walls a distance L apart add a rate of about v/L to each mode. This is the mean conductivity with them, taking the terms between branches as unchanged, beside that of an isotopically pure crystal.

| T (K) | Large crystal | L = 10 nm | L = 30 nm | L = 100 nm | L = 1,000 nm | No isotopes |
| --- | --- | --- | --- | --- | --- | --- |
| 100 | 8.10 | 0.820 | 1.63 | 3.18 | 6.66 | 8.24 |
| 300 | 2.29 | 0.786 | 1.17 | 1.65 | 2.19 | 2.31 |
| 600 | 1.30 | 0.695 | 0.906 | 1.11 | 1.28 | 1.31 |

#### Convergence

At 300 K, as means over directions in W/(m K):

| Run | Wave vectors | Range of the constants (Å) | As particles | Between branches | Total |
| --- | --- | --- | --- | --- | --- |
| Main | 72 | 5.73 | 2.051 | 0.240 | 2.292 |
| Coarser mesh | 30 | 5.73 | 1.747 | 0.263 | 2.009 |
| Coarser mesh and shorter range | 30 | 4.69 | 2.114 | 0.252 | 2.367 |

The runs' differences give an error bar on the mean at 300 K. Where the finer mesh gives more, what a mesh misses is taken to go as its spacing.

| Source | Arithmetic | Change (W/(m K)) |
| --- | --- | --- |
| Mesh, carried on to an endless one | (2.292 − 2.009)/(∛(72/30) − 1) | 0.835 |
| Range of the constants | 2.367 − 2.009 | 0.358 |

The root of the sum of their squares is 0.909 W/(m K).

A finite mesh misses the longest sound waves, and relaxation times treat collisions that keep the crystal momentum as if they resisted the flow. Both tend to make the value too low, and leaving out four-phonon scattering and defects makes it too high.

### The polymorph's values

At 300 K the mean is 2.3 ± 0.9 W/(m K). That bar is the mean's alone, and covers the mesh and the range of the third-order constants, but those constants weren't tested against DFT for S42. It doesn't cover the harmonic supercell's size, four-phonon scattering, the shift of frequencies with temperature or defects, which may matter more.

At 300 K S42 conducts 4.79, 0.839 and 1.34 W/(m K) along its conventional axes a, b and c. Half of its particle part comes from mean free paths under 41 nm, and grains of 30 nm would bring the mean down to 1.17 W/(m K).

In S42 a coarser mesh changes the value at 300 K by −12%, so it isn't converged to better than that. In S42 a shorter range for the third-order constants changes the value by 18%, so it isn't converged in that range. This is the lattice's part alone. If it is a metal, as in the DFT that relaxed it, the electrons carry heat too and scatter the phonons, and both are left out. The potential has no spins, so magnetic order, its heat capacity and its coupling to the lattice are left out. No separate long-range electric term is added to the phonons, so the splitting of longitudinal from transverse optical modes is missing at Γ and rough near it. The values are for a perfect crystal, and assume that the phase survives at each temperature.



## Inelastic neutron scattering of polymorph S42

The phonons here are calculated in the learned interatomic potential that was used for the structure search.

A neutron that creates a phonon loses that phonon's energy, so the scattering at each momentum transfer Q maps the spectrum. For one mode of angular frequency ω and eigenvector e, the strength is |Σ b·exp(−Q·U·Q/2)·(Q·e)/√m|²·(n + 1)·ħ/(2ω). Σ runs over the primitive cell's N atoms, b is the natural element's coherent scattering length in pymatgen's table, U the atom's mean square displacement, m its mass and n the mode's occupation. The dynamical matrix is taken at Q with the atoms' positions in its phases, so e already holds the phase factor through which the atoms interfere. S(Q, E) is the sum of the strengths in an energy bin, averaged over the directions of Q, and divided by N and by the bin's width. Modes under 0.1 THz are left out.

### Polymorph S42

The phonons are the learned potential's, from a supercell of 2072 atoms. In each of 40 shells of Q, 0.25 1/Å thick, 100 vectors were drawn at random. The table gives S(Q, E) in thousandths of fm² per meV and atom, averaged over ranges of Q in 1/Å. Empty rows are skipped. Below the optical modes the scattering comes from few of the vectors, and is the least sure. Warming fills the low modes, but its thermal factor also weakens every one-phonon line, so the warm spectrum can lie under the cold one at high energies.

| Energy (meV) | 20 K, Q 0 to 2 | 20 K, Q 2 to 4 | 20 K, Q 4 to 6 | 20 K, Q 6 to 8 | 20 K, Q 8 to 10 | 300 K, Q 2 to 10 |
| --- | --- | --- | --- | --- | --- | --- |
| 0.0 to 1.8 | 0.4 | 0.8 | 5.8 | 13.5 | 29.8 | 87.2 |
| 1.8 to 3.7 | 0.8 | 7.5 | 18.6 | 34.9 | 57.3 | 148.2 |
| 3.7 to 5.5 | 1.3 | 14.0 | 32.2 | 60.4 | 92.4 | 184.4 |
| 5.5 to 7.3 | 1.3 | 13.3 | 30.8 | 58.1 | 84.1 | 133.7 |
| 7.3 to 9.2 | 1.2 | 12.0 | 30.7 | 59.8 | 87.9 | 112.7 |
| 9.2 to 11.0 | 1.6 | 13.9 | 35.8 | 63.9 | 98.4 | 102.6 |
| 11.0 to 12.9 | 2.5 | 20.1 | 55.0 | 97.2 | 147.3 | 133.7 |
| 12.9 to 14.7 | 2.9 | 19.9 | 55.3 | 102.4 | 150.5 | 124.0 |
| 14.7 to 16.5 | 2.8 | 18.1 | 49.9 | 92.8 | 137.6 | 103.0 |
| 16.5 to 18.4 | 3.5 | 23.1 | 61.1 | 115.2 | 165.5 | 115.3 |
| 18.4 to 20.2 | 3.3 | 20.7 | 55.7 | 102.2 | 152.6 | 96.3 |
| 20.2 to 22.0 | 2.2 | 13.5 | 33.8 | 62.7 | 95.8 | 57.1 |
| 22.0 to 23.9 | 2.9 | 16.6 | 44.5 | 81.9 | 121.3 | 71.3 |
| 23.9 to 25.7 | 1.9 | 10.6 | 25.6 | 47.6 | 70.1 | 39.6 |
| 25.7 to 27.6 | 2.0 | 15.7 | 39.0 | 70.3 | 100.3 | 57.5 |
| 27.6 to 29.4 | 2.1 | 15.7 | 39.4 | 74.2 | 110.8 | 57.8 |
| 29.4 to 31.2 | 1.7 | 12.7 | 32.1 | 58.7 | 90.4 | 45.4 |
| 31.2 to 33.1 | 1.1 | 7.5 | 19.3 | 35.6 | 53.1 | 26.8 |
| 33.1 to 34.9 | 1.1 | 7.7 | 19.8 | 36.6 | 55.9 | 27.1 |
| 34.9 to 36.7 | 1.0 | 5.8 | 15.3 | 28.1 | 42.9 | 20.3 |
| 36.7 to 38.6 | 0.8 | 5.4 | 13.6 | 25.1 | 37.9 | 17.7 |
| 38.6 to 40.4 | 0.7 | 5.8 | 14.4 | 25.9 | 39.3 | 18.0 |
| 40.4 to 42.2 | 0.7 | 4.9 | 12.3 | 21.4 | 34.1 | 15.5 |
| 42.2 to 44.1 | 0.4 | 3.4 | 8.9 | 15.6 | 24.3 | 11.1 |
| 44.1 to 45.9 | 0.5 | 3.5 | 8.8 | 15.2 | 24.2 | 10.7 |
| 45.9 to 47.8 | 0.2 | 1.6 | 3.9 | 7.4 | 11.6 | 5.1 |
| 47.8 to 49.6 | 0.1 | 1.2 | 2.8 | 4.9 | 8.1 | 3.4 |
| 49.6 to 51.4 | 0.0 | 0.0 | 0.0 | 0.0 | 0.0 | 0.0 |
| 51.4 to 53.3 | 0.2 | 1.0 | 2.6 | 5.0 | 6.9 | 3.0 |
| 53.3 to 55.1 | 0.0 | 0.4 | 0.8 | 1.4 | 2.5 | 0.9 |
| 55.1 to 56.9 | 0.1 | 0.6 | 1.7 | 2.7 | 4.5 | 1.7 |
| 58.8 to 60.6 | 0.2 | 1.0 | 3.3 | 5.0 | 7.9 | 3.1 |
| 62.5 to 64.3 | 0.1 | 0.5 | 1.5 | 2.2 | 3.8 | 1.4 |
| 66.1 to 68.0 | 0.1 | 0.4 | 1.4 | 2.0 | 3.2 | 1.2 |
| 68.0 to 69.8 | 0.2 | 0.8 | 2.6 | 3.9 | 6.3 | 2.3 |
| 69.8 to 71.6 | 0.1 | 0.4 | 1.2 | 1.7 | 3.0 | 1.1 |

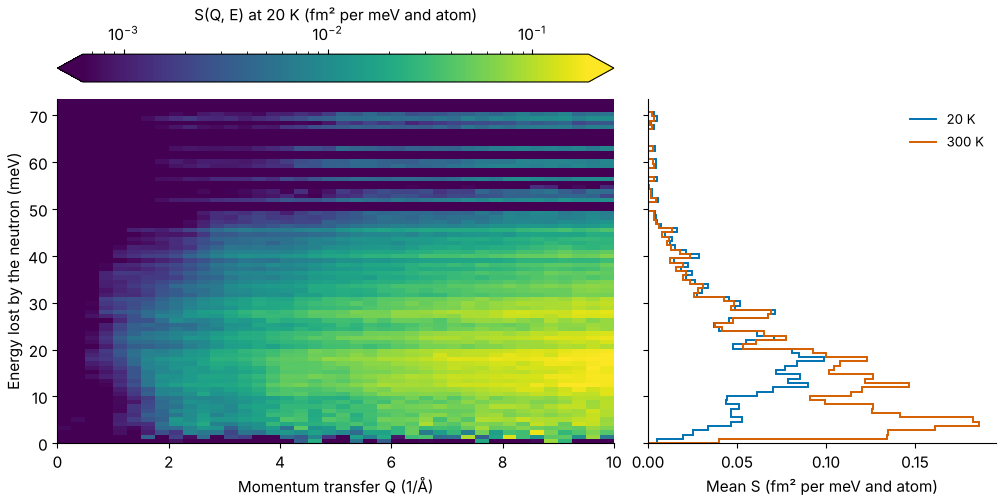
The coherent one-phonon scattering by a powder of S42 at 20 K (left, on a logarithmic scale), and its mean over Q from 2 to 10 1/Å at two temperatures (right). The speckle comes from sampling 100 vectors in each shell of Q.

These are the peaks of the mean spectrum at 20 K. A peak is a bin, 0.92 meV wide, that stands over three combined standard errors above the dip between it and any higher one. The search starts after the first bin that lies wholly above 0.1 THz, and at most the ten highest are listed.

| Energy (meV) | THz | S (fm² per meV and atom) | Standard error of S over ten batches of directions |
| --- | --- | --- | --- |
| 12.4 | 3.00 | 0.0899 | ±0.0013 |
| 14.2 | 3.44 | 0.0854 | ±0.0010 |
| 17.9 | 4.33 | 0.0988 | ±0.0012 |
| 22.5 | 5.44 | 0.0708 | ±0.0012 |
| 28.0 | 6.77 | 0.0712 | ±0.0013 |
| 33.5 | 8.11 | 0.0337 | ±0.0004 |
| 36.3 | 8.77 | 0.0245 | ±0.0003 |
| 38.1 | 9.22 | 0.0225 | ±0.0004 |
| 40.0 | 9.66 | 0.0283 | ±0.0002 |
| 45.5 | 10.99 | 0.0164 | ±0.0004 |

### Limits

The bars cover the sampling alone. Incoherent scattering, absorption, scattering by several phonons and the modes' widths are left out, as is which Q and E an instrument can reach. No separate long-range electric term is added to the phonons, so the splitting of longitudinal from transverse optical modes is missing at Γ and rough near it. The potential has no spins, and magnetic scattering is left out.

## Powder patterns and thermal motion of polymorph S42

DFT here is VASP in r²SCAN+rVV10.

The phonons here are calculated in the learned interatomic potential that was used for the structure search.

A powder pattern is how a laboratory would recognise the phase. The lines' places follow from the cell by Bragg's law, λ = 2d sin θ, and their strengths from the structure factor F = Σ f·exp(−2π² g·U·g)·exp(2πi g·r), summed over the atoms. Here g is the reciprocal vector of length 1/d, r an atom's place, U its tensor of mean square displacements, and f its scattering strength. For X-rays f starts at the atomic number and falls with sin θ/λ, and for neutrons it's a fixed length, which doesn't grow with the atomic number. Both come from standard tables for neutral, natural atoms. The wavelength is set to λ = 1.5406 Å (copper Kα₁) throughout.

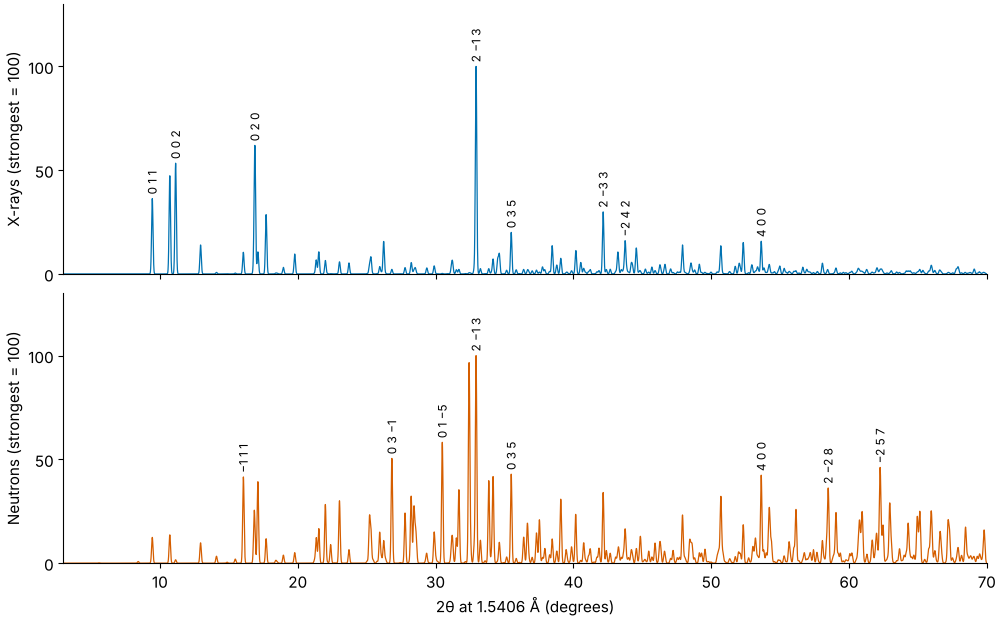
The calculated powder pattern of S42, for X-rays (top) and neutrons (bottom). Lines are given a full width of 0.12°, and some strong peaks are labelled, in the conventional cell of S42, by the reflection that adds the most at their top.

### Polymorph S42

DFT's static cell, in P1, has a = 6.804, b = 10.533 and c = 15.932 Å, with α = 82.2°, β = 90.0° and γ = 90.0°. The thermal strain comes from the learned potential's phonons in twelve strained cells. To first order it is the elastic compliance times Σ E·γ/V, where E is a mode's energy with its zero-point part, γ its Grüneisen tensor and V the volume. At 300 K that gives 0.39%, 0.50% and 0.55% along a, b and c. The cell then has a = 6.830, b = 10.585 and c = 16.020 Å, with α = 82.2°, β = 90.0° and γ = 90.0°, which is 1.4% larger in volume. The fractional coordinates are left as DFT's.

#### Thermal motion

An atom of mass m has U = Σ E·e·e*/(m·ω²), averaged over the mesh's wave vectors and summed over the branches, where E is a mode's energy with its zero-point part and e the atom's part of its eigenvector. These come from the learned potential's harmonic phonons, on a mesh of 10×6×4. A finite mesh misses a little of the longest waves' motion. At 300 K the distinct sites have the following, in Å², with B = 8π²U for the mean.

| Element and Wyckoff letter | x | y | z | Least U | Middle | Greatest | Mean U | B |
| --- | --- | --- | --- | --- | --- | --- | --- | --- |
| P a | 0.9918 | 0.4394 | 0.5787 | 0.0073 | 0.0139 | 0.0150 | 0.0121 | 0.95 |
| P a | 0.4969 | 0.7459 | 0.1248 | 0.0074 | 0.0079 | 0.0153 | 0.0102 | 0.80 |
| S a | 0.7375 | 0.6781 | 0.6148 | 0.0083 | 0.0090 | 0.0152 | 0.0108 | 0.86 |
| S a | 0.4937 | 0.3336 | 0.3959 | 0.0084 | 0.0093 | 0.0176 | 0.0117 | 0.93 |
| S a | 0.7409 | 0.9287 | 0.4449 | 0.0064 | 0.0069 | 0.0083 | 0.0072 | 0.57 |
| S a | 0.4945 | 0.0822 | 0.5606 | 0.0062 | 0.0083 | 0.0085 | 0.0077 | 0.61 |
| S a | 0.7398 | 0.8454 | 0.6653 | 0.0080 | 0.0089 | 0.0127 | 0.0099 | 0.78 |
| S a | 0.4940 | 0.1695 | 0.3402 | 0.0084 | 0.0091 | 0.0145 | 0.0107 | 0.84 |
| S a | 0.9942 | 0.6735 | 0.4400 | 0.0084 | 0.0085 | 0.0105 | 0.0091 | 0.72 |
| S a | 0.7449 | 0.3259 | 0.5713 | 0.0081 | 0.0104 | 0.0161 | 0.0115 | 0.91 |
| S a | 0.2488 | 0.6788 | 0.6146 | 0.0083 | 0.0090 | 0.0152 | 0.0108 | 0.86 |
| S a | 0.9928 | 0.3303 | 0.3940 | 0.0083 | 0.0095 | 0.0168 | 0.0115 | 0.91 |
| S a | 0.2458 | 0.9286 | 0.4450 | 0.0065 | 0.0066 | 0.0083 | 0.0071 | 0.56 |
| S a | 0.9909 | 0.0793 | 0.5618 | 0.0065 | 0.0067 | 0.0081 | 0.0071 | 0.56 |
| S a | 0.2459 | 0.8462 | 0.6650 | 0.0081 | 0.0089 | 0.0129 | 0.0100 | 0.79 |
| S a | 0.9933 | 0.1641 | 0.3410 | 0.0087 | 0.0095 | 0.0137 | 0.0107 | 0.84 |
| S a | 0.9931 | 0.9012 | 0.2532 | 0.0093 | 0.0101 | 0.0105 | 0.0100 | 0.79 |
| S a | 0.2428 | 0.3256 | 0.5709 | 0.0081 | 0.0096 | 0.0158 | 0.0111 | 0.88 |
| S a | 0.7414 | 0.1677 | 0.1180 | 0.0089 | 0.0097 | 0.0171 | 0.0119 | 0.94 |
| S a | 0.4935 | 0.8284 | 0.8861 | 0.0086 | 0.0096 | 0.0158 | 0.0113 | 0.89 |
| S a | 0.7384 | 0.4222 | 0.9466 | 0.0063 | 0.0069 | 0.0088 | 0.0074 | 0.58 |
| S a | 0.4971 | 0.5803 | 0.0535 | 0.0065 | 0.0083 | 0.0090 | 0.0080 | 0.63 |
| S a | 0.7411 | 0.3361 | 0.1666 | 0.0087 | 0.0092 | 0.0157 | 0.0112 | 0.89 |
| S a | 0.4935 | 0.6597 | 0.8362 | 0.0080 | 0.0089 | 0.0146 | 0.0105 | 0.83 |
| S a | 0.9944 | 0.1576 | 0.9438 | 0.0088 | 0.0097 | 0.0115 | 0.0100 | 0.79 |
| S a | 0.7435 | 0.8354 | 0.0625 | 0.0077 | 0.0103 | 0.0136 | 0.0105 | 0.83 |
| S a | 0.2459 | 0.1691 | 0.1173 | 0.0089 | 0.0098 | 0.0172 | 0.0120 | 0.94 |
| S a | 0.9928 | 0.8309 | 0.8867 | 0.0084 | 0.0093 | 0.0155 | 0.0111 | 0.87 |
| S a | 0.2486 | 0.4229 | 0.9470 | 0.0064 | 0.0068 | 0.0087 | 0.0073 | 0.58 |
| S a | 0.9916 | 0.5762 | 0.0582 | 0.0066 | 0.0070 | 0.0088 | 0.0075 | 0.59 |
| S a | 0.2459 | 0.3376 | 0.1656 | 0.0088 | 0.0093 | 0.0157 | 0.0113 | 0.89 |
| S a | 0.9924 | 0.6619 | 0.8361 | 0.0082 | 0.0090 | 0.0141 | 0.0104 | 0.82 |
| S a | 0.9937 | 0.3982 | 0.7663 | 0.0083 | 0.0087 | 0.0120 | 0.0097 | 0.76 |
| S a | 0.2440 | 0.8325 | 0.0612 | 0.0076 | 0.0093 | 0.0135 | 0.0101 | 0.80 |
| Cl a | 0.4926 | 0.6680 | 0.4327 | 0.0082 | 0.0113 | 0.0122 | 0.0106 | 0.83 |
| Cl a | 0.7504 | 0.1017 | 0.7580 | 0.0089 | 0.0105 | 0.0177 | 0.0123 | 0.97 |
| Cl a | 0.4928 | 0.8970 | 0.2676 | 0.0086 | 0.0114 | 0.0146 | 0.0115 | 0.91 |
| Cl a | 0.2365 | 0.1015 | 0.7574 | 0.0088 | 0.0105 | 0.0177 | 0.0124 | 0.98 |
| Cl a | 0.4932 | 0.1595 | 0.9388 | 0.0082 | 0.0111 | 0.0121 | 0.0105 | 0.83 |
| Cl a | 0.7546 | 0.6019 | 0.2602 | 0.0097 | 0.0107 | 0.0159 | 0.0121 | 0.96 |
| Cl a | 0.4934 | 0.3797 | 0.7678 | 0.0083 | 0.0119 | 0.0167 | 0.0123 | 0.97 |
| Cl a | 0.2319 | 0.6016 | 0.2592 | 0.0096 | 0.0108 | 0.0160 | 0.0121 | 0.96 |
| Ti a | 0.4940 | 0.8425 | 0.5500 | 0.0062 | 0.0077 | 0.0081 | 0.0073 | 0.58 |
| Ti a | 0.7420 | 0.1722 | 0.4561 | 0.0064 | 0.0078 | 0.0086 | 0.0076 | 0.60 |
| Ti a | 0.7716 | 0.7745 | 0.3408 | 0.0067 | 0.0083 | 0.0120 | 0.0090 | 0.71 |
| Ti a | 0.2152 | 0.7734 | 0.3392 | 0.0067 | 0.0081 | 0.0119 | 0.0089 | 0.70 |
| Ti a | 0.4958 | 0.3255 | 0.0523 | 0.0069 | 0.0078 | 0.0099 | 0.0082 | 0.65 |
| Ti a | 0.7464 | 0.6721 | 0.9504 | 0.0065 | 0.0078 | 0.0089 | 0.0077 | 0.61 |
| Ti a | 0.7713 | 0.2640 | 0.8444 | 0.0066 | 0.0085 | 0.0125 | 0.0092 | 0.72 |
| Ti a | 0.2167 | 0.2636 | 0.8432 | 0.0066 | 0.0084 | 0.0123 | 0.0091 | 0.72 |
| V a | 0.9931 | 0.2325 | 0.6704 | 0.0071 | 0.0076 | 0.0106 | 0.0084 | 0.67 |
| V a | 0.9926 | 0.7274 | 0.1653 | 0.0071 | 0.0074 | 0.0124 | 0.0090 | 0.71 |
| Nb a | 0.9923 | 0.8365 | 0.5503 | 0.0065 | 0.0067 | 0.0072 | 0.0068 | 0.54 |
| Nb a | 0.9917 | 0.3283 | 0.0498 | 0.0071 | 0.0073 | 0.0080 | 0.0075 | 0.59 |
| Ta a | 0.2451 | 0.1703 | 0.4576 | 0.0066 | 0.0069 | 0.0081 | 0.0072 | 0.57 |
| Ta a | 0.2403 | 0.6699 | 0.9515 | 0.0058 | 0.0071 | 0.0078 | 0.0069 | 0.54 |

| T (K) | Mean U of P | Mean U of S | Mean U of Cl | Mean U of Ti | Mean U of V | Mean U of Nb | Mean U of Ta |
| --- | --- | --- | --- | --- | --- | --- | --- |
| 0 | 0.0027 | 0.0026 | 0.0030 | 0.0020 | 0.0020 | 0.0013 | 0.0010 |
| 100 | 0.0046 | 0.0042 | 0.0048 | 0.0034 | 0.0035 | 0.0027 | 0.0025 |
| 200 | 0.0077 | 0.0069 | 0.0081 | 0.0058 | 0.0060 | 0.0049 | 0.0048 |
| 300 | 0.0111 | 0.0099 | 0.0117 | 0.0084 | 0.0087 | 0.0071 | 0.0070 |
| 400 | 0.0146 | 0.0130 | 0.0154 | 0.0110 | 0.0115 | 0.0094 | 0.0093 |
| 600 | 0.0216 | 0.0192 | 0.0229 | 0.0163 | 0.0170 | 0.0141 | 0.0140 |
| 900 | 0.0323 | 0.0286 | 0.0342 | 0.0244 | 0.0255 | 0.0210 | 0.0209 |

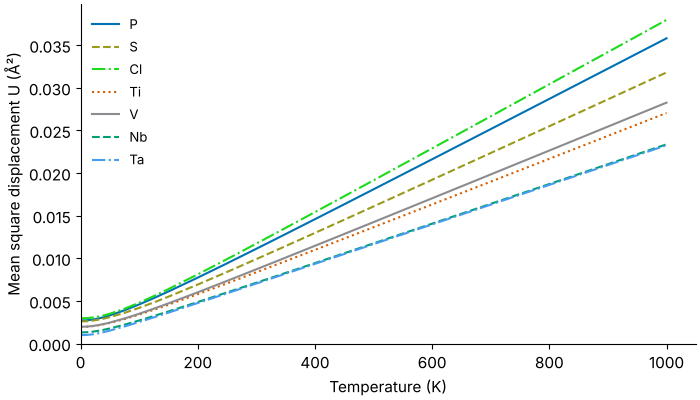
The harmonic mean square displacement along one direction in S42, averaged over directions and over each element's atoms. What remains at 0 K is zero-point motion.

#### The strongest X-ray line, worked through

For 0 2 0, d = 5.2433 Å, so 2θ = 16.90° and sin θ/λ = 0.0954 per Å. Each element's sum is over its atoms in the calculated cell of 56, and holds their phases and thermal factors.

| Element | f (electrons) | Sum, real part | Imaginary part |
| --- | --- | --- | --- |
| P | 13.28 | −0.268 | −0.634 |
| S | 14.32 | −5.813 | −3.592 |
| Cl | 15.37 | 0.546 | 3.605 |
| Ti | 19.58 | −5.932 | −1.002 |
| V | 20.65 | −1.922 | 0.495 |
| Nb | 37.88 | −1.013 | −1.709 |
| Ta | 69.12 | −1.069 | 1.678 |

Adding f times each sum gives |F| = 348.5 electrons. The line's strength is |F|² times the number of equivalent reflections, 2, times the Lorentz and polarisation factor (1 + cos²2θ)/(sin²θ·cos θ) = 89.7. Neutrons have the same form without the factor 1 + cos²2θ.

#### Lines

From 2θ = 3.1° to 70°, 446 distinct reflections reach 1% of the strongest for X-rays or for neutrons. These are the 150 strongest. Reflections that overlap are listed apart.

| h k l | d (Å) | 2θ (°) | Equivalents | X-ray F (electrons) | X-ray strength (strongest = 100) | Neutron F (fm) | Neutron strength (strongest = 100) |
| --- | --- | --- | --- | --- | --- | --- | --- |
| 0 1 1 | 9.3543 | 9.45 | 2 | 156.1 | 65.3 | 17.9 | 21.3 |
| 0 1 −1 | 8.2480 | 10.72 | 2 | 202.3 | 85.0 | 21.2 | 23.4 |
| 0 0 2 | 7.9354 | 11.14 | 2 | 223.4 | 95.8 | 7.6 | 2.8 |
| 1 0 0 | 6.8302 | 12.95 | 2 | 133.0 | 25.1 | 21.7 | 16.8 |
| 1 1 1 | 5.5183 | 16.05 | 2 | 106.4 | 10.4 | 26.2 | 16.0 |
| −1 1 1 | 5.5142 | 16.06 | 2 | 96.4 | 8.5 | 48.8 | 55.7 |
| 1 −1 1 | 5.2606 | 16.84 | 2 | 141.1 | 16.5 | 21.9 | 10.2 |
| 1 1 −1 | 5.2606 | 16.84 | 2 | 58.5 | 2.8 | 34.8 | 25.8 |
| 0 2 0 | 5.2433 | 16.90 | 2 | 348.5 | 100.0 | 24.6 | 12.8 |
| 1 0 2 | 5.1784 | 17.11 | 2 | 142.2 | 16.2 | 55.0 | 62.5 |
| 0 1 3 | 5.0052 | 17.71 | 2 | 262.0 | 51.3 | 32.4 | 20.2 |
| 0 1 −3 | 4.4842 | 19.78 | 2 | 168.6 | 16.9 | 21.3 | 7.0 |
| 1 2 0 | 4.1600 | 21.34 | 2 | 147.1 | 11.0 | 30.6 | 12.6 |
| 1 −2 0 | 4.1582 | 21.35 | 2 | 47.2 | 1.1 | 25.1 | 8.4 |
| 0 2 −2 | 4.1240 | 21.53 | 2 | 195.3 | 19.0 | 46.3 | 28.2 |
| 1 1 3 | 4.0388 | 21.99 | 2 | 53.0 | 1.3 | 28.6 | 10.3 |
| −1 1 3 | 4.0356 | 22.01 | 2 | 147.5 | 10.4 | 55.4 | 38.7 |
| 0 0 4 | 3.9677 | 22.39 | 2 | 22.8 | 0.2 | 35.5 | 15.3 |
| 1 2 2 | 3.8605 | 23.02 | 2 | 86.6 | 3.3 | 45.2 | 23.6 |
| −1 2 2 | 3.8577 | 23.04 | 2 | 130.0 | 7.3 | 49.8 | 28.7 |
| 1 1 −3 | 3.7479 | 23.72 | 2 | 137.7 | 7.7 | 27.4 | 8.2 |
| 1 2 −2 | 3.5304 | 25.21 | 2 | 123.4 | 5.5 | 58.8 | 33.5 |
| 0 3 1 | 3.5157 | 25.31 | 2 | 198.7 | 14.1 | 51.9 | 26.0 |
| 1 0 4 | 3.4318 | 25.94 | 2 | 103.4 | 3.6 | 45.0 | 18.6 |
| 0 2 4 | 3.3940 | 26.24 | 2 | 291.6 | 28.1 | 45.1 | 18.3 |
| 0 3 −1 | 3.3201 | 26.83 | 2 | 112.0 | 3.9 | 100.3 | 86.7 |
| 2 1 1 | 3.2088 | 27.78 | 2 | 97.4 | 2.8 | 51.3 | 21.2 |
| −2 1 1 | 3.2072 | 27.79 | 2 | 97.5 | 2.8 | 50.7 | 20.7 |
| 0 1 5 | 3.1596 | 28.22 | 2 | 143.9 | 5.9 | 73.7 | 42.6 |
| 2 −1 1 | 3.1553 | 28.26 | 2 | 90.9 | 2.3 | 31.8 | 7.9 |
| 2 1 −1 | 3.1553 | 28.26 | 2 | 91.3 | 2.3 | 32.0 | 8.0 |
| 2 0 2 | 3.1377 | 28.42 | 2 | 73.2 | 1.5 | 53.8 | 22.4 |
| 2 0 −2 | 3.1362 | 28.44 | 2 | 73.4 | 1.5 | 53.3 | 21.9 |
| 1 3 1 | 3.1266 | 28.53 | 2 | 110.2 | 3.4 | 40.7 | 12.7 |
| −1 3 1 | 3.1251 | 28.54 | 2 | 75.3 | 1.6 | 32.6 | 8.1 |
| 0 3 3 | 3.1181 | 28.60 | 2 | 43.5 | 0.5 | 43.9 | 14.7 |
| 1 −3 1 | 2.9857 | 29.90 | 2 | 154.6 | 6.0 | 55.0 | 21.2 |
| 0 1 −5 | 2.9295 | 30.49 | 2 | 43.6 | 0.5 | 121.6 | 100.0 |
| 1 1 5 | 2.8685 | 31.15 | 2 | 144.6 | 4.8 | 40.5 | 10.6 |
| 2 2 0 | 2.8622 | 31.22 | 2 | 142.6 | 4.6 | 37.4 | 9.0 |
| 2 −2 0 | 2.8610 | 31.24 | 2 | 143.5 | 4.7 | 36.3 | 8.5 |
| 1 3 3 | 2.8373 | 31.51 | 2 | 106.8 | 2.5 | 52.3 | 17.4 |
| 2 1 3 | 2.8221 | 31.68 | 2 | 92.1 | 1.9 | 69.8 | 30.7 |
| −2 1 3 | 2.8199 | 31.71 | 2 | 92.3 | 1.9 | 70.5 | 31.2 |
| 2 2 2 | 2.7591 | 32.42 | 2 | 49.3 | 0.5 | 118.4 | 84.6 |
| −2 2 2 | 2.7571 | 32.45 | 2 | 49.7 | 0.5 | 118.8 | 84.9 |
| 0 3 −3 | 2.7493 | 32.54 | 2 | 57.9 | 0.7 | 44.7 | 12.0 |
| 1 −2 4 | 2.7278 | 32.81 | 2 | 86.2 | 1.5 | 45.9 | 12.4 |
| 2 −1 3 | 2.7174 | 32.93 | 2 | 667.2 | 90.4 | 121.6 | 86.7 |
| 2 1 −3 | 2.7164 | 32.95 | 2 | 667.5 | 90.4 | 121.2 | 86.0 |
| 1 1 −5 | 2.6918 | 33.26 | 2 | 131.7 | 3.4 | 53.2 | 16.3 |
| 0 0 6 | 2.6451 | 33.86 | 2 | 151.1 | 4.4 | 109.8 | 67.0 |
| 0 4 0 | 2.6216 | 34.17 | 2 | 261.9 | 12.9 | 114.1 | 71.2 |
| 0 4 2 | 2.5968 | 34.51 | 2 | 258.2 | 12.2 | 8.8 | 0.4 |
| 2 0 4 | 2.5892 | 34.62 | 2 | 218.3 | 8.7 | 39.9 | 8.5 |
| 2 0 −4 | 2.5875 | 34.64 | 2 | 218.3 | 8.7 | 41.4 | 9.2 |
| 0 3 5 | 2.5273 | 35.49 | 2 | 456.5 | 35.9 | 120.1 | 73.5 |
| 1 0 6 | 2.4672 | 36.39 | 2 | 120.7 | 2.4 | 44.0 | 9.4 |
| 1 0 −6 | 2.4661 | 36.40 | 2 | 90.4 | 1.3 | 47.2 | 10.8 |
| 2 3 1 | 2.4503 | 36.64 | 2 | 52.3 | 0.4 | 49.7 | 11.9 |
| −2 3 1 | 2.4489 | 36.67 | 2 | 51.9 | 0.4 | 49.2 | 11.6 |
| 1 −4 0 | 2.4472 | 36.69 | 2 | 77.4 | 1.0 | 39.6 | 7.5 |
| 2 2 4 | 2.4084 | 37.31 | 2 | 106.3 | 1.7 | 52.7 | 12.9 |
| −2 2 4 | 2.4063 | 37.34 | 2 | 106.0 | 1.7 | 53.5 | 13.3 |
| 0 4 −2 | 2.3941 | 37.54 | 2 | 102.3 | 1.6 | 87.9 | 35.6 |
| −1 3 5 | 2.3696 | 37.94 | 2 | 66.7 | 0.7 | 45.9 | 9.5 |
| 0 4 4 | 2.3386 | 38.46 | 2 | 410.9 | 24.4 | 67.0 | 19.8 |
| 2 3 3 | 2.3036 | 39.07 | 2 | 225.7 | 7.1 | 80.1 | 27.5 |
| −2 3 3 | 2.3018 | 39.10 | 2 | 226.0 | 7.1 | 81.0 | 28.1 |
| 0 1 7 | 2.2811 | 39.47 | 2 | 80.1 | 0.9 | 50.2 | 10.6 |
| 1 −4 2 | 2.2592 | 39.87 | 2 | 126.2 | 2.1 | 43.2 | 7.7 |
| 2 −2 4 | 2.2435 | 40.16 | 2 | 159.0 | 3.3 | 66.7 | 18.1 |
| 2 2 −4 | 2.2430 | 40.17 | 2 | 158.8 | 3.3 | 65.5 | 17.5 |
| 0 2 −6 | 2.2421 | 40.19 | 2 | 327.4 | 14.1 | 36.2 | 5.3 |
| 3 1 1 | 2.2125 | 40.75 | 2 | 113.2 | 1.6 | 54.2 | 11.7 |
| 3 0 −2 | 2.1881 | 41.23 | 2 | 173.4 | 3.7 | 52.2 | 10.6 |
| 0 1 −7 | 2.1563 | 41.86 | 2 | 154.4 | 2.9 | 56.2 | 12.0 |
| 2 −3 3 | 2.1416 | 42.16 | 2 | 477.9 | 26.9 | 88.4 | 29.2 |
| 2 3 −3 | 2.1416 | 42.16 | 2 | 477.5 | 26.9 | 88.5 | 29.3 |
| 1 −2 6 | 2.1305 | 42.39 | 2 | 178.4 | 3.7 | 51.5 | 9.8 |
| 0 5 1 | 2.1170 | 42.68 | 2 | 188.3 | 4.1 | 46.8 | 8.0 |
| 2 0 6 | 2.0919 | 43.21 | 2 | 286.9 | 9.2 | 30.1 | 3.3 |
| 2 0 −6 | 2.0906 | 43.24 | 2 | 287.6 | 9.2 | 29.4 | 3.1 |
| 2 4 2 | 2.0677 | 43.74 | 2 | 368.7 | 14.7 | 64.2 | 14.5 |
| −2 4 2 | 2.0664 | 43.77 | 2 | 370.1 | 14.8 | 64.0 | 14.3 |
| 2 3 5 | 2.0323 | 44.55 | 2 | 311.7 | 10.1 | 39.0 | 5.2 |
| −2 3 5 | 2.0307 | 44.58 | 2 | 313.0 | 10.2 | 38.4 | 5.0 |
| 2 2 6 | 2.0194 | 44.85 | 2 | 103.1 | 1.1 | 58.2 | 11.4 |
| −2 2 6 | 2.0178 | 44.88 | 2 | 101.8 | 1.1 | 58.6 | 11.5 |
| 3 −2 2 | 1.9932 | 45.47 | 2 | 78.9 | 0.6 | 52.2 | 8.9 |
| 1 5 −1 | 1.9579 | 46.34 | 2 | 147.5 | 2.1 | 52.2 | 8.6 |
| 1 4 6 | 1.9228 | 47.23 | 2 | 90.1 | 0.7 | 56.5 | 9.8 |
| 2 1 7 | 1.8975 | 47.90 | 2 | 388.5 | 13.3 | 83.9 | 21.1 |
| −2 1 7 | 1.8962 | 47.94 | 2 | 389.1 | 13.3 | 84.3 | 21.3 |
| 3 3 −1 | 1.8779 | 48.43 | 2 | 108.4 | 1.0 | 65.5 | 12.6 |
| −3 3 3 | 1.8381 | 49.55 | 2 | 107.6 | 0.9 | 59.9 | 10.2 |
| −1 5 5 | 1.8040 | 50.55 | 2 | 100.1 | 0.8 | 52.8 | 7.6 |
| 2 5 1 | 1.7997 | 50.68 | 2 | 388.3 | 11.7 | 87.8 | 21.0 |
| −2 5 1 | 1.7989 | 50.71 | 2 | 388.9 | 11.7 | 88.1 | 21.2 |
| 3 −1 5 | 1.7981 | 50.73 | 2 | 67.7 | 0.4 | 56.3 | 8.6 |
| 0 3 −7 | 1.7940 | 50.86 | 2 | 67.9 | 0.4 | 53.6 | 7.8 |
| 0 6 2 | 1.7578 | 51.98 | 2 | 160.2 | 1.9 | 52.7 | 7.3 |
| 0 4 −6 | 1.7469 | 52.33 | 2 | 482.9 | 16.8 | 103.5 | 27.7 |
| 3 0 −6 | 1.7250 | 53.05 | 2 | 74.3 | 0.4 | 55.0 | 7.7 |
| 4 0 0 | 1.7075 | 53.63 | 2 | 640.9 | 28.1 | 168.9 | 70.9 |
| 0 4 8 | 1.6970 | 53.99 | 2 | 137.7 | 1.3 | 58.2 | 8.3 |
| 2 2 8 | 1.6908 | 54.20 | 2 | 233.4 | 3.6 | 96.1 | 22.6 |
| −2 2 8 | 1.6896 | 54.25 | 2 | 234.5 | 3.7 | 95.1 | 22.1 |
| 0 6 4 | 1.6864 | 54.36 | 2 | 70.7 | 0.3 | 83.5 | 16.9 |
| 3 4 −2 | 1.6500 | 55.66 | 2 | 86.1 | 0.5 | 58.0 | 7.9 |
| 2 5 −3 | 1.6367 | 56.15 | 2 | 120.1 | 0.9 | 93.6 | 20.2 |
| 2 −5 3 | 1.6365 | 56.16 | 2 | 119.7 | 0.9 | 93.8 | 20.3 |
| 0 0 10 | 1.5871 | 58.07 | 2 | 402.7 | 9.2 | 89.8 | 17.7 |
| 0 2 10 | 1.5798 | 58.36 | 2 | 82.3 | 0.4 | 77.6 | 13.1 |
| 2 −2 8 | 1.5768 | 58.49 | 2 | 39.3 | 0.1 | 112.0 | 27.2 |
| 2 2 −8 | 1.5762 | 58.51 | 2 | 37.8 | 0.1 | 112.2 | 27.3 |
| 2 6 2 | 1.5633 | 59.04 | 2 | 217.3 | 2.6 | 100.2 | 21.4 |
| −2 6 2 | 1.5626 | 59.07 | 2 | 218.1 | 2.6 | 99.4 | 21.1 |
| 0 6 −4 | 1.5247 | 60.69 | 2 | 122.3 | 0.8 | 59.5 | 7.3 |
| 2 −1 9 | 1.5233 | 60.75 | 2 | 137.0 | 1.0 | 79.0 | 12.8 |
| 2 1 −9 | 1.5226 | 60.78 | 2 | 137.0 | 1.0 | 80.2 | 13.2 |
| 4 3 −1 | 1.5187 | 60.96 | 2 | 90.6 | 0.4 | 90.8 | 16.8 |
| 4 −3 1 | 1.5183 | 60.97 | 2 | 92.7 | 0.4 | 89.5 | 16.3 |
| 4 1 5 | 1.5027 | 61.68 | 2 | 108.4 | 0.6 | 64.9 | 8.4 |
| −4 1 5 | 1.5017 | 61.72 | 2 | 109.5 | 0.6 | 66.0 | 8.7 |
| 0 7 3 | 1.4958 | 61.99 | 2 | 128.6 | 0.8 | 82.1 | 13.4 |
| 2 5 7 | 1.4906 | 62.23 | 2 | 206.5 | 2.1 | 145.6 | 41.8 |
| −2 5 7 | 1.4896 | 62.28 | 2 | 206.0 | 2.1 | 146.7 | 42.4 |
| 2 −5 5 | 1.4854 | 62.47 | 2 | 118.5 | 0.7 | 86.6 | 14.7 |
| 2 5 −5 | 1.4854 | 62.47 | 2 | 119.1 | 0.7 | 87.7 | 15.1 |
| 4 −1 5 | 1.4755 | 62.94 | 2 | 19.5 | 0.0 | 111.1 | 24.0 |
| 4 1 −5 | 1.4749 | 62.97 | 2 | 20.7 | 0.0 | 111.5 | 24.1 |
| 0 7 −1 | 1.4728 | 63.07 | 2 | 239.1 | 2.7 | 85.1 | 14.0 |
| 0 4 10 | 1.4478 | 64.29 | 2 | 231.7 | 2.4 | 129.1 | 31.4 |
| 4 0 6 | 1.4350 | 64.93 | 2 | 118.5 | 0.6 | 98.0 | 17.8 |
| 4 0 −6 | 1.4342 | 64.97 | 2 | 118.8 | 0.6 | 100.3 | 18.7 |
| 4 4 0 | 1.4311 | 65.13 | 2 | 198.3 | 1.7 | 103.8 | 19.9 |
| 4 −4 0 | 1.4305 | 65.16 | 2 | 197.1 | 1.7 | 104.2 | 20.1 |
| 4 3 5 | 1.4154 | 65.94 | 2 | 310.4 | 4.2 | 115.5 | 24.2 |
| −4 3 5 | 1.4143 | 66.00 | 2 | 311.4 | 4.2 | 113.4 | 23.3 |
| 0 1 −11 | 1.4038 | 66.56 | 2 | 241.9 | 2.5 | 72.5 | 9.4 |
| 0 3 11 | 1.4027 | 66.62 | 2 | 170.9 | 1.2 | 91.7 | 15.1 |
| 2 6 −4 | 1.3923 | 67.18 | 2 | 87.2 | 0.3 | 90.0 | 14.3 |
| 2 −6 4 | 1.3922 | 67.19 | 2 | 87.8 | 0.3 | 89.9 | 14.3 |
| 4 4 −2 | 1.3903 | 67.29 | 2 | 86.8 | 0.3 | 79.4 | 11.1 |
| 4 −4 2 | 1.3901 | 67.30 | 2 | 87.0 | 0.3 | 78.3 | 10.8 |
| 4 4 4 | 1.3796 | 67.89 | 2 | 295.5 | 3.5 | 65.1 | 7.4 |
| −4 4 4 | 1.3785 | 67.94 | 2 | 297.2 | 3.6 | 65.0 | 7.4 |
| 2 −3 9 | 1.3695 | 68.45 | 2 | 63.5 | 0.2 | 83.4 | 12.0 |
| 2 3 −9 | 1.3691 | 68.47 | 2 | 62.9 | 0.2 | 83.7 | 12.1 |

### Limits

Texture, absorption, anomalous scattering and diffuse scattering are left out. The neutron pattern is the nuclei's alone, with no magnetic lines. No separate long-range electric term is added to the phonons, so the splitting of longitudinal from transverse optical modes is missing at Γ and rough near it.

DFT did not finish relaxing S42, so its peaks' angles, and their shifts in the learned potential's cell, are for a cell that isn't at DFT's minimum.

## Local structure and the atoms' vibrations of polymorph S42

The phonons here are calculated in the learned interatomic potential that was used for the structure search.

Total scattering and X-ray absorption fine structure see distances between atoms, blurred by vibration. Neighbours tend to move together, so the blur is less than their separate motions would give. For two atoms joined by the unit vector d, the mean square relative displacement is σ² = d·U₁·d + d·U₂·d − 2⟨(d·u₁)(d·u₂)⟩, where U is an atom's own mean square displacement and the last term is summed over all the phonons with their phases.

### Polymorph S42

The phonons are the learned potential's, from a supercell of 2072 atoms and a mesh of 10×6×4 wave vectors. Distances are those of its static structure, with no thermal expansion.

#### Near contacts

Each row is a set of contacts that symmetry makes equal, in the first shell of its two elements. Two elements are listed if their shortest distance is within 1.25 times the larger of their nearest-neighbour distances. A shell ends at the widest gap in their distances that begins within 1.35 times the shortest. σ² is in Å². The last column is the share of the two atoms' separate motion at 300 K that their moving together removes.

| Pair | Length (Å) | In the primitive cell | σ² at 20 K | σ² at 100 K | σ² at 200 K | σ² at 300 K | σ² at 450 K | σ² at 600 K | Correlation |
| --- | --- | --- | --- | --- | --- | --- | --- | --- | --- |
| P–S | 2.073 | 1 | 0.0022 | 0.0022 | 0.0023 | 0.0027 | 0.0034 | 0.0042 | 88% |
| P–S | 2.097 | 1 | 0.0023 | 0.0023 | 0.0025 | 0.0029 | 0.0037 | 0.0046 | 87% |
| P–S | 2.105 | 1 | 0.0023 | 0.0023 | 0.0025 | 0.0029 | 0.0037 | 0.0046 | 86% |
| P–S | 2.135 | 1 | 0.0024 | 0.0024 | 0.0026 | 0.0031 | 0.0040 | 0.0050 | 84% |
| P–S | 2.198 | 1 | 0.0027 | 0.0027 | 0.0030 | 0.0037 | 0.0048 | 0.0061 | 80% |
| V–P | 2.461 | 1 | 0.0028 | 0.0030 | 0.0038 | 0.0049 | 0.0069 | 0.0089 | 76% |
| S–S | 2.035 | 1 | 0.0019 | 0.0019 | 0.0020 | 0.0022 | 0.0027 | 0.0033 | 89% |
| S–S | 2.035 | 1 | 0.0019 | 0.0019 | 0.0020 | 0.0022 | 0.0027 | 0.0033 | 92% |
| S–S | 2.036 | 1 | 0.0019 | 0.0019 | 0.0020 | 0.0022 | 0.0027 | 0.0033 | 90% |
| S–S | 2.036 | 1 | 0.0019 | 0.0019 | 0.0020 | 0.0022 | 0.0027 | 0.0033 | 92% |
| S–S | 2.047 | 1 | 0.0019 | 0.0019 | 0.0020 | 0.0022 | 0.0028 | 0.0034 | 91% |
| S–S | 2.054 | 1 | 0.0019 | 0.0020 | 0.0020 | 0.0023 | 0.0028 | 0.0035 | 91% |
| S–S | 2.054 | 1 | 0.0020 | 0.0020 | 0.0021 | 0.0023 | 0.0029 | 0.0035 | 91% |
| S–S | 2.056 | 1 | 0.0020 | 0.0020 | 0.0021 | 0.0024 | 0.0029 | 0.0036 | 90% |
| Ti–S | 2.312 | 1 | 0.0024 | 0.0024 | 0.0028 | 0.0035 | 0.0047 | 0.0060 | 83% |
| Ti–S | 2.316 | 1 | 0.0024 | 0.0025 | 0.0029 | 0.0035 | 0.0048 | 0.0061 | 83% |
| Ti–S | 2.332 | 1 | 0.0025 | 0.0026 | 0.0031 | 0.0039 | 0.0053 | 0.0068 | 80% |
| Ti–S | 2.336 | 1 | 0.0026 | 0.0026 | 0.0031 | 0.0039 | 0.0053 | 0.0069 | 80% |
| Ti–S | 2.345 | 1 | 0.0025 | 0.0026 | 0.0031 | 0.0038 | 0.0052 | 0.0067 | 79% |
| Ti–S | 2.350 | 1 | 0.0025 | 0.0026 | 0.0031 | 0.0039 | 0.0053 | 0.0068 | 79% |
| Ti–S | 2.368 | 1 | 0.0026 | 0.0027 | 0.0032 | 0.0041 | 0.0056 | 0.0071 | 80% |
| Ti–S | 2.372 | 1 | 0.0026 | 0.0027 | 0.0032 | 0.0041 | 0.0056 | 0.0072 | 80% |
| Ti–S | 2.458 | 1 | 0.0027 | 0.0029 | 0.0035 | 0.0045 | 0.0063 | 0.0081 | 68% |
| Ti–S | 2.464 | 1 | 0.0027 | 0.0028 | 0.0035 | 0.0044 | 0.0061 | 0.0078 | 69% |
| Ti–S | 2.465 | 1 | 0.0030 | 0.0033 | 0.0043 | 0.0057 | 0.0080 | 0.0105 | 63% |
| Ti–S | 2.466 | 1 | 0.0027 | 0.0028 | 0.0034 | 0.0043 | 0.0059 | 0.0076 | 71% |
| Ti–S | 2.471 | 1 | 0.0029 | 0.0032 | 0.0041 | 0.0054 | 0.0076 | 0.0098 | 65% |
| Ti–S | 2.477 | 1 | 0.0029 | 0.0031 | 0.0039 | 0.0051 | 0.0071 | 0.0092 | 70% |
| Ti–S | 2.479 | 1 | 0.0029 | 0.0030 | 0.0038 | 0.0050 | 0.0069 | 0.0090 | 67% |
| Ti–S | 2.479 | 1 | 0.0029 | 0.0030 | 0.0038 | 0.0049 | 0.0068 | 0.0088 | 69% |
| Ti–S | 2.484 | 1 | 0.0029 | 0.0031 | 0.0039 | 0.0050 | 0.0070 | 0.0090 | 71% |
| Ti–S | 2.486 | 1 | 0.0030 | 0.0032 | 0.0041 | 0.0053 | 0.0075 | 0.0097 | 66% |
| Ti–S | 2.486 | 1 | 0.0031 | 0.0033 | 0.0043 | 0.0057 | 0.0080 | 0.0103 | 67% |
| Ti–S | 2.486 | 1 | 0.0029 | 0.0031 | 0.0039 | 0.0050 | 0.0070 | 0.0091 | 70% |
| Ti–S | 2.488 | 1 | 0.0030 | 0.0032 | 0.0041 | 0.0054 | 0.0076 | 0.0099 | 67% |
| Ti–S | 2.488 | 1 | 0.0029 | 0.0031 | 0.0039 | 0.0051 | 0.0071 | 0.0092 | 66% |
| Ti–S | 2.488 | 1 | 0.0029 | 0.0031 | 0.0039 | 0.0050 | 0.0070 | 0.0091 | 71% |
| Ti–S | 2.489 | 1 | 0.0029 | 0.0032 | 0.0041 | 0.0053 | 0.0075 | 0.0097 | 65% |
| Ti–S | 2.492 | 1 | 0.0030 | 0.0032 | 0.0042 | 0.0055 | 0.0077 | 0.0100 | 66% |
| Ti–S | 2.493 | 1 | 0.0030 | 0.0031 | 0.0040 | 0.0052 | 0.0072 | 0.0093 | 70% |
| Ti–S | 2.494 | 1 | 0.0028 | 0.0030 | 0.0037 | 0.0048 | 0.0067 | 0.0087 | 68% |
| Ti–S | 2.495 | 1 | 0.0030 | 0.0032 | 0.0041 | 0.0054 | 0.0076 | 0.0099 | 67% |
| Ti–S | 2.495 | 1 | 0.0029 | 0.0032 | 0.0042 | 0.0055 | 0.0077 | 0.0100 | 63% |
| Ti–S | 2.499 | 1 | 0.0031 | 0.0033 | 0.0042 | 0.0056 | 0.0078 | 0.0101 | 68% |
| Ti–S | 2.500 | 1 | 0.0029 | 0.0031 | 0.0039 | 0.0051 | 0.0071 | 0.0093 | 66% |
| Ti–S | 2.501 | 1 | 0.0031 | 0.0033 | 0.0044 | 0.0058 | 0.0081 | 0.0105 | 67% |
| Ti–S | 2.505 | 1 | 0.0030 | 0.0032 | 0.0042 | 0.0054 | 0.0076 | 0.0099 | 67% |
| Ti–S | 2.509 | 1 | 0.0031 | 0.0032 | 0.0042 | 0.0055 | 0.0077 | 0.0100 | 67% |
| Ti–S | 2.513 | 1 | 0.0029 | 0.0032 | 0.0042 | 0.0055 | 0.0077 | 0.0099 | 64% |
| Ti–S | 2.515 | 1 | 0.0031 | 0.0033 | 0.0043 | 0.0056 | 0.0079 | 0.0103 | 65% |
| Ti–S | 2.561 | 1 | 0.0031 | 0.0033 | 0.0043 | 0.0057 | 0.0080 | 0.0103 | 66% |
| Ti–S | 2.567 | 1 | 0.0029 | 0.0031 | 0.0040 | 0.0052 | 0.0072 | 0.0094 | 66% |
| Ti–S | 2.593 | 1 | 0.0033 | 0.0036 | 0.0048 | 0.0063 | 0.0090 | 0.0117 | 66% |
| Ti–S | 2.616 | 1 | 0.0031 | 0.0035 | 0.0046 | 0.0062 | 0.0087 | 0.0113 | 64% |
| Ti–S | 2.622 | 1 | 0.0036 | 0.0039 | 0.0052 | 0.0071 | 0.0100 | 0.0131 | 62% |
| Ti–S | 2.678 | 1 | 0.0035 | 0.0042 | 0.0061 | 0.0084 | 0.0120 | 0.0157 | 56% |
| V–S | 2.428 | 1 | 0.0029 | 0.0030 | 0.0038 | 0.0049 | 0.0068 | 0.0088 | 75% |
| V–S | 2.438 | 1 | 0.0029 | 0.0030 | 0.0038 | 0.0050 | 0.0069 | 0.0089 | 75% |
| V–S | 2.478 | 1 | 0.0032 | 0.0035 | 0.0046 | 0.0061 | 0.0085 | 0.0111 | 67% |
| V–S | 2.478 | 1 | 0.0028 | 0.0030 | 0.0039 | 0.0051 | 0.0071 | 0.0092 | 66% |
| V–S | 2.479 | 1 | 0.0030 | 0.0032 | 0.0041 | 0.0053 | 0.0074 | 0.0096 | 66% |
| V–S | 2.509 | 1 | 0.0029 | 0.0031 | 0.0041 | 0.0054 | 0.0075 | 0.0097 | 61% |
| V–S | 2.518 | 1 | 0.0032 | 0.0034 | 0.0045 | 0.0059 | 0.0083 | 0.0109 | 71% |
| V–S | 2.529 | 1 | 0.0032 | 0.0035 | 0.0046 | 0.0061 | 0.0086 | 0.0112 | 70% |
| Nb–S | 2.486 | 1 | 0.0022 | 0.0024 | 0.0030 | 0.0038 | 0.0053 | 0.0068 | 74% |
| Nb–S | 2.492 | 1 | 0.0022 | 0.0024 | 0.0029 | 0.0038 | 0.0053 | 0.0068 | 73% |
| Nb–S | 2.499 | 1 | 0.0022 | 0.0023 | 0.0029 | 0.0037 | 0.0052 | 0.0067 | 74% |
| Nb–S | 2.501 | 1 | 0.0022 | 0.0023 | 0.0029 | 0.0037 | 0.0051 | 0.0066 | 74% |
| Nb–S | 2.514 | 1 | 0.0024 | 0.0025 | 0.0031 | 0.0041 | 0.0057 | 0.0074 | 73% |
| Nb–S | 2.519 | 1 | 0.0024 | 0.0025 | 0.0032 | 0.0042 | 0.0058 | 0.0075 | 73% |
| Nb–S | 2.519 | 1 | 0.0024 | 0.0025 | 0.0032 | 0.0042 | 0.0058 | 0.0076 | 73% |
| Nb–S | 2.522 | 1 | 0.0024 | 0.0025 | 0.0032 | 0.0042 | 0.0059 | 0.0076 | 73% |
| Nb–S | 2.524 | 1 | 0.0024 | 0.0025 | 0.0032 | 0.0041 | 0.0057 | 0.0074 | 74% |
| Nb–S | 2.527 | 1 | 0.0024 | 0.0026 | 0.0033 | 0.0043 | 0.0060 | 0.0078 | 74% |
| Nb–S | 2.530 | 1 | 0.0024 | 0.0026 | 0.0033 | 0.0043 | 0.0060 | 0.0078 | 74% |
| Nb–S | 2.531 | 1 | 0.0024 | 0.0025 | 0.0032 | 0.0042 | 0.0059 | 0.0077 | 74% |
| Nb–S | 2.573 | 1 | 0.0022 | 0.0023 | 0.0029 | 0.0037 | 0.0051 | 0.0066 | 72% |
| Nb–S | 2.602 | 1 | 0.0026 | 0.0028 | 0.0036 | 0.0048 | 0.0067 | 0.0087 | 69% |
| Nb–S | 2.608 | 1 | 0.0023 | 0.0025 | 0.0032 | 0.0042 | 0.0059 | 0.0076 | 74% |
| Nb–S | 2.614 | 1 | 0.0027 | 0.0029 | 0.0038 | 0.0050 | 0.0071 | 0.0092 | 72% |
| Ta–S | 2.448 | 1 | 0.0021 | 0.0024 | 0.0031 | 0.0042 | 0.0059 | 0.0076 | 72% |
| Ta–S | 2.486 | 1 | 0.0020 | 0.0021 | 0.0026 | 0.0033 | 0.0046 | 0.0059 | 76% |
| Ta–S | 2.495 | 1 | 0.0021 | 0.0023 | 0.0030 | 0.0040 | 0.0056 | 0.0073 | 72% |
| Ta–S | 2.497 | 1 | 0.0021 | 0.0022 | 0.0029 | 0.0037 | 0.0052 | 0.0068 | 75% |
| Ta–S | 2.497 | 1 | 0.0021 | 0.0022 | 0.0028 | 0.0036 | 0.0050 | 0.0065 | 76% |
| Ta–S | 2.499 | 1 | 0.0021 | 0.0022 | 0.0028 | 0.0037 | 0.0052 | 0.0067 | 73% |
| Ta–S | 2.509 | 1 | 0.0022 | 0.0023 | 0.0030 | 0.0040 | 0.0056 | 0.0073 | 74% |
| Ta–S | 2.512 | 1 | 0.0022 | 0.0024 | 0.0032 | 0.0043 | 0.0060 | 0.0078 | 73% |
| Ta–S | 2.513 | 1 | 0.0022 | 0.0023 | 0.0030 | 0.0040 | 0.0056 | 0.0073 | 74% |
| Ta–S | 2.516 | 1 | 0.0022 | 0.0023 | 0.0030 | 0.0040 | 0.0056 | 0.0073 | 74% |
| Ta–S | 2.519 | 1 | 0.0022 | 0.0023 | 0.0030 | 0.0039 | 0.0055 | 0.0071 | 73% |
| Ta–S | 2.524 | 1 | 0.0023 | 0.0025 | 0.0033 | 0.0043 | 0.0061 | 0.0079 | 74% |
| Ta–S | 2.562 | 1 | 0.0020 | 0.0022 | 0.0028 | 0.0036 | 0.0050 | 0.0065 | 75% |
| Ta–S | 2.591 | 1 | 0.0023 | 0.0025 | 0.0033 | 0.0043 | 0.0061 | 0.0080 | 74% |
| Ta–S | 2.595 | 1 | 0.0021 | 0.0023 | 0.0031 | 0.0040 | 0.0057 | 0.0074 | 74% |
| Ta–S | 2.597 | 1 | 0.0024 | 0.0025 | 0.0033 | 0.0044 | 0.0062 | 0.0081 | 73% |
| Ti–Cl | 2.336 | 1 | 0.0025 | 0.0025 | 0.0030 | 0.0038 | 0.0051 | 0.0066 | 79% |
| Ti–Cl | 2.344 | 1 | 0.0025 | 0.0026 | 0.0031 | 0.0039 | 0.0053 | 0.0068 | 79% |
| Ti–Cl | 2.357 | 1 | 0.0027 | 0.0027 | 0.0033 | 0.0043 | 0.0059 | 0.0076 | 78% |
| Ti–Cl | 2.372 | 1 | 0.0027 | 0.0028 | 0.0035 | 0.0045 | 0.0063 | 0.0081 | 77% |
| Ti–Cl | 2.456 | 1 | 0.0031 | 0.0033 | 0.0043 | 0.0057 | 0.0080 | 0.0104 | 71% |
| Ti–Cl | 2.467 | 1 | 0.0031 | 0.0033 | 0.0044 | 0.0059 | 0.0083 | 0.0108 | 70% |
| Ti–Cl | 2.473 | 1 | 0.0032 | 0.0034 | 0.0046 | 0.0061 | 0.0087 | 0.0113 | 68% |
| Ti–Cl | 2.483 | 1 | 0.0033 | 0.0036 | 0.0048 | 0.0064 | 0.0091 | 0.0119 | 66% |
| Ti–Cl | 2.553 | 1 | 0.0034 | 0.0038 | 0.0053 | 0.0071 | 0.0102 | 0.0133 | 61% |
| Ti–Cl | 2.557 | 1 | 0.0035 | 0.0039 | 0.0054 | 0.0073 | 0.0104 | 0.0136 | 61% |
| Ti–Cl | 2.565 | 1 | 0.0034 | 0.0038 | 0.0053 | 0.0072 | 0.0103 | 0.0134 | 62% |
| Ti–Cl | 2.567 | 1 | 0.0035 | 0.0038 | 0.0053 | 0.0072 | 0.0103 | 0.0135 | 61% |
| Ti–Cl | 2.639 | 1 | 0.0040 | 0.0046 | 0.0067 | 0.0093 | 0.0134 | 0.0176 | 55% |
| Ti–Cl | 2.730 | 1 | 0.0046 | 0.0058 | 0.0090 | 0.0128 | 0.0186 | 0.0246 | 35% |
| V–Cl | 2.423 | 1 | 0.0029 | 0.0031 | 0.0040 | 0.0052 | 0.0073 | 0.0095 | 73% |
| V–Cl | 2.424 | 1 | 0.0029 | 0.0031 | 0.0040 | 0.0052 | 0.0073 | 0.0095 | 73% |
| V–Cl | 2.470 | 1 | 0.0032 | 0.0034 | 0.0046 | 0.0061 | 0.0087 | 0.0113 | 71% |
| V–Cl | 2.471 | 1 | 0.0032 | 0.0034 | 0.0046 | 0.0062 | 0.0087 | 0.0114 | 71% |

Where a shell is narrow, a measurement sees its thermal σ² and the static variance of its lengths added together. By kind, and split at any gap of over 0.2 Å, these are:

| Pair | Contacts in the primitive cell | Mean length (Å) | Static variance (Å²) | Thermal σ² at 20 K (Å²) | At 300 K | Range of lengths (Å) | Range of σ² at 300 K |
| --- | --- | --- | --- | --- | --- | --- | --- |
| P–S | 5 | 2.122 | 0.0019 | 0.0024 | 0.0030 | 2.073 to 2.198 | 0.0027 to 0.0037 |
| V–P | 1 | 2.461 | 0.0000 | 0.0028 | 0.0049 | 2.461 to 2.461 | 0.0049 to 0.0049 |
| S–S | 8 | 2.044 | 0.0001 | 0.0019 | 0.0023 | 2.035 to 2.056 | 0.0022 to 0.0024 |
| Ti–S | 42 | 2.477 | 0.0064 | 0.0029 | 0.0051 | 2.312 to 2.678 | 0.0035 to 0.0084 |
| V–S | 8 | 2.482 | 0.0011 | 0.0030 | 0.0055 | 2.428 to 2.529 | 0.0049 to 0.0061 |
| Nb–S | 16 | 2.535 | 0.0016 | 0.0024 | 0.0042 | 2.486 to 2.614 | 0.0037 to 0.0050 |
| Ta–S | 16 | 2.522 | 0.0017 | 0.0022 | 0.0040 | 2.448 to 2.597 | 0.0033 to 0.0044 |
| Ti–Cl | 14 | 2.493 | 0.0127 | 0.0032 | 0.0065 | 2.336 to 2.730 | 0.0038 to 0.0128 |
| V–Cl | 4 | 2.447 | 0.0006 | 0.0030 | 0.0057 | 2.423 to 2.471 | 0.0052 to 0.0062 |

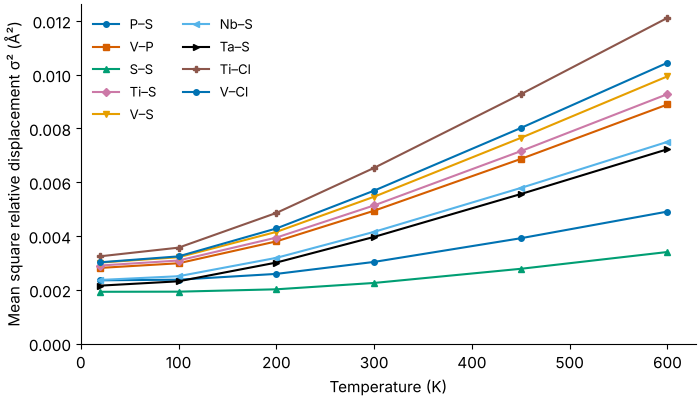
The mean σ² of each kind of near contact in S42. A stiff bond has a small value that rises slowly.

#### Pair distribution

Every pair within 13.5 Å adds a Gaussian of variance σ² at its distance. With ρᵢⱼ(r) the pairs of two elements per Å and per atom, each counted from both of its atoms, ρ the atoms per Å³ and w an element's weight, G(r) = Σ wᵢ·wⱼ·ρᵢⱼ(r)/(⟨w⟩²·r) − 4πr·ρ. Here ρ = 1/19.806. For X-rays w is taken as the atomic number, and for neutrons it is the natural element's scattering length in pymatgen's table. That length is negative for Ti and V, whose pairs with the other elements give negative peaks. At 300 K, in 1/Å²:

| r (Å) | X-rays | neutrons |
| --- | --- | --- |
| 1.20 | −0.76 | −0.76 |
| 1.30 | −0.82 | −0.82 |
| 1.40 | −0.89 | −0.89 |
| 1.50 | −0.95 | −0.95 |
| 1.60 | −1.02 | −1.02 |
| 1.70 | −1.08 | −1.08 |
| 1.80 | −1.14 | −1.14 |
| 1.90 | −1.20 | −1.19 |
| 2.00 | −0.72 | −0.49 |
| 2.10 | −0.68 | −0.15 |
| 2.20 | −1.17 | −1.24 |
| 2.30 | −0.39 | −3.13 |
| 2.40 | 2.33 | −3.84 |
| 2.50 | 7.03 | −1.17 |
| 2.60 | 2.88 | −1.17 |
| 2.70 | −0.91 | −1.99 |
| 2.80 | −1.63 | −1.78 |
| 2.90 | −1.60 | −1.25 |
| 3.00 | −1.16 | −0.37 |
| 3.10 | −0.63 | 0.71 |
| 3.20 | 0.06 | 2.52 |
| 3.30 | 1.20 | 4.53 |
| 3.40 | 1.80 | 5.44 |
| 3.50 | 0.74 | 4.84 |
| 3.60 | −0.50 | 2.94 |
| 3.70 | −0.87 | 0.86 |
| 3.80 | −0.68 | −0.59 |
| 3.90 | −0.12 | −1.30 |
| 4.00 | 0.18 | −1.48 |
| 4.10 | −0.32 | −1.85 |
| 4.20 | −0.25 | −1.98 |
| 4.30 | 0.05 | −1.84 |
| 4.40 | −0.51 | −1.74 |
| 4.50 | −0.70 | −0.91 |
| 4.60 | −0.77 | −0.25 |
| 4.70 | −0.68 | 0.16 |
| 4.80 | −0.08 | 1.18 |
| 4.90 | −0.23 | 1.14 |
| 5.00 | −1.05 | −0.24 |
| 5.10 | −1.44 | −1.67 |
| 5.20 | −1.09 | −2.42 |
| 5.30 | 0.20 | −2.19 |
| 5.40 | 1.35 | −1.74 |
| 5.50 | 1.06 | −1.22 |
| 5.60 | 0.56 | −0.31 |
| 5.70 | 0.41 | 0.81 |
| 5.80 | 0.29 | 2.17 |
| 5.90 | 0.20 | 2.95 |
| 6.00 | 0.16 | 2.54 |
| 6.10 | 0.26 | 1.59 |
| 6.20 | 0.70 | 0.72 |
| 6.30 | 0.75 | 0.10 |
| 6.40 | 0.27 | −0.03 |
| 6.50 | −0.18 | 0.13 |
| 6.60 | −0.34 | 0.53 |
| 6.70 | −0.16 | 1.29 |
| 6.80 | −0.25 | 1.38 |
| 6.90 | −0.60 | 0.20 |
| 7.00 | −0.32 | −1.09 |
| 7.10 | 0.39 | −1.66 |
| 7.20 | 0.94 | −1.76 |
| 7.30 | 0.67 | −1.54 |
| 7.40 | −0.20 | −0.67 |
| 7.50 | −0.70 | 0.71 |
| 7.60 | −0.81 | 1.36 |
| 7.70 | −1.01 | 0.65 |
| 7.80 | −1.29 | −0.38 |
| 7.90 | −1.31 | −0.84 |
| 8.00 | −0.88 | −0.72 |

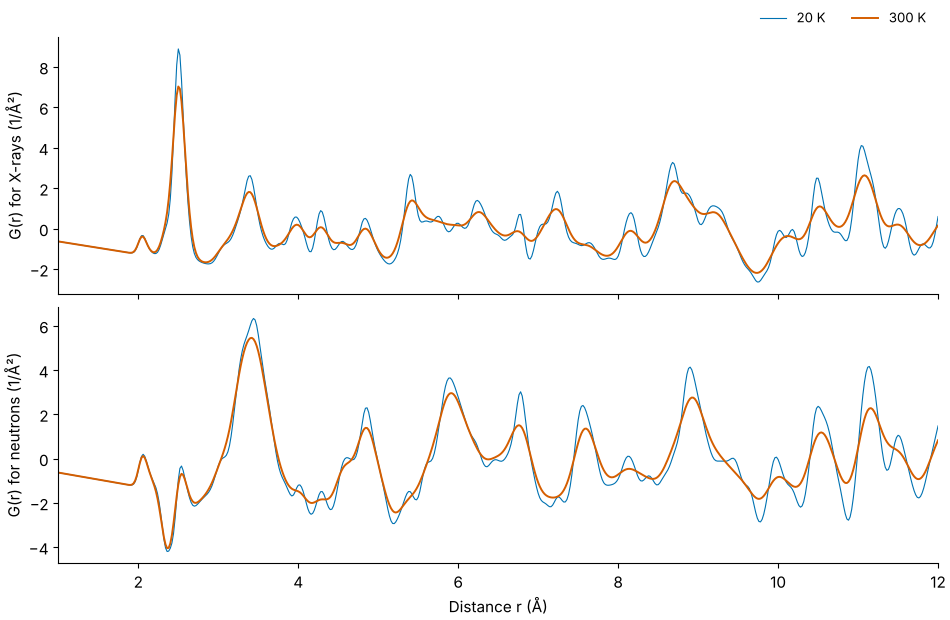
The reduced pair distribution function of S42 at 20 and 300 K, weighted for X-rays and for neutrons. The peaks' widths come from harmonic vibration alone, with no instrument's blur.

#### Kinetic energies and isotopes

An atom's kinetic energy K is half of its share of every mode's energy, and its mean force constant is its mass times its mean square angular frequency. K exceeds the classical 3kT/2 by an amount that, when hot, goes as the force constant over the mass, so among one element's sites the stiffest draws the heavy isotopes most. Modes too soft to count elsewhere are given their classical energy here. For a nominal isotope one unit heavier than the element's mean mass m, whether or not it has one, ln β = (K/kT − 3/2)/(m + 1), to first order in the mass. For the first site below at 300 K that is (46.150/25.852 − 1.5)/(30.97 + 1) = 8.92×10⁻³. Between two phases at equilibrium the difference of their 1000 ln β is the vibrational part of the fractionation, per thousand. In the heaviest elements the nucleus's size matters more.

| Element | Atoms | Nearest neighbour (Å) | K at 20 K (meV) | K at 300 K | K at 600 K | Force constant (N/m) | 1000 ln β at 300 K | At 600 K |
| --- | --- | --- | --- | --- | --- | --- | --- | --- |
| P | 1 | 2.073 | 26.538 | 46.150 | 81.438 | 194 | 8.92 | 2.35 |
| P | 1 | 2.105 | 29.598 | 47.270 | 82.011 | 223 | 10.27 | 2.69 |
| S | 1 | 2.036 | 24.643 | 45.227 | 80.955 | 176 | 7.55 | 1.99 |
| S | 1 | 2.054 | 24.819 | 45.215 | 80.940 | 175 | 7.53 | 1.98 |
| S | 1 | 2.458 | 27.700 | 45.560 | 81.052 | 180 | 7.93 | 2.05 |
| S | 1 | 2.448 | 25.543 | 44.580 | 80.535 | 153 | 6.79 | 1.74 |
| S | 1 | 2.036 | 25.300 | 45.451 | 81.072 | 182 | 7.81 | 2.06 |
| S | 1 | 2.054 | 25.246 | 45.325 | 80.995 | 178 | 7.66 | 2.01 |
| S | 1 | 2.345 | 25.173 | 44.672 | 80.594 | 156 | 6.90 | 1.78 |
| S | 1 | 2.073 | 24.069 | 44.699 | 80.645 | 159 | 6.93 | 1.81 |
| S | 1 | 2.035 | 24.602 | 45.214 | 80.949 | 176 | 7.53 | 1.98 |
| S | 1 | 2.054 | 24.634 | 45.119 | 80.888 | 172 | 7.42 | 1.95 |
| S | 1 | 2.464 | 28.577 | 45.962 | 81.265 | 191 | 8.41 | 2.17 |
| S | 1 | 2.488 | 28.009 | 45.678 | 81.114 | 183 | 8.07 | 2.08 |
| S | 1 | 2.035 | 25.166 | 45.403 | 81.047 | 181 | 7.75 | 2.04 |
| S | 1 | 2.054 | 24.818 | 45.123 | 80.887 | 172 | 7.42 | 1.95 |
| S | 1 | 2.332 | 23.815 | 44.202 | 80.353 | 144 | 6.35 | 1.64 |
| S | 1 | 2.097 | 24.898 | 44.886 | 80.731 | 164 | 7.15 | 1.86 |
| S | 1 | 2.036 | 24.850 | 45.331 | 81.010 | 179 | 7.67 | 2.02 |
| S | 1 | 2.047 | 24.992 | 45.303 | 80.990 | 178 | 7.63 | 2.01 |
| S | 1 | 2.479 | 27.519 | 45.446 | 80.990 | 176 | 7.80 | 2.01 |
| S | 1 | 2.198 | 27.969 | 45.833 | 81.205 | 188 | 8.25 | 2.13 |
| S | 1 | 2.036 | 25.129 | 45.415 | 81.052 | 181 | 7.77 | 2.05 |
| S | 1 | 2.047 | 25.266 | 45.345 | 81.009 | 179 | 7.68 | 2.02 |
| S | 1 | 2.368 | 24.627 | 44.395 | 80.446 | 148 | 6.57 | 1.69 |
| S | 1 | 2.105 | 23.713 | 44.320 | 80.431 | 148 | 6.48 | 1.68 |
| S | 1 | 2.035 | 24.781 | 45.313 | 81.001 | 179 | 7.65 | 2.02 |
| S | 1 | 2.056 | 25.152 | 45.290 | 80.974 | 177 | 7.62 | 2.00 |
| S | 1 | 2.494 | 28.270 | 45.780 | 81.167 | 186 | 8.19 | 2.11 |
| S | 1 | 2.478 | 27.668 | 45.515 | 81.027 | 178 | 7.88 | 2.03 |
| S | 1 | 2.035 | 24.983 | 45.364 | 81.027 | 180 | 7.71 | 2.03 |
| S | 1 | 2.056 | 25.423 | 45.362 | 81.009 | 179 | 7.70 | 2.02 |
| S | 1 | 2.312 | 24.984 | 44.712 | 80.622 | 158 | 6.94 | 1.79 |
| S | 1 | 2.135 | 24.801 | 44.607 | 80.570 | 155 | 6.82 | 1.76 |
| Cl | 1 | 2.553 | 17.982 | 41.727 | 79.052 | 84 | 3.13 | 0.79 |
| Cl | 1 | 2.344 | 18.817 | 42.314 | 79.364 | 102 | 3.75 | 0.96 |
| Cl | 1 | 2.473 | 17.566 | 41.656 | 79.017 | 83 | 3.05 | 0.78 |
| Cl | 1 | 2.336 | 18.865 | 42.345 | 79.381 | 103 | 3.79 | 0.97 |
| Cl | 1 | 2.565 | 18.568 | 41.889 | 79.135 | 89 | 3.30 | 0.84 |
| Cl | 1 | 2.372 | 18.254 | 42.000 | 79.198 | 93 | 3.42 | 0.87 |
| Cl | 1 | 2.456 | 17.695 | 41.769 | 79.077 | 86 | 3.17 | 0.81 |
| Cl | 1 | 2.357 | 18.353 | 42.056 | 79.227 | 95 | 3.48 | 0.89 |
| Ti | 1 | 2.458 | 23.638 | 44.152 | 80.324 | 212 | 4.25 | 1.10 |
| Ti | 1 | 2.465 | 24.400 | 44.400 | 80.451 | 222 | 4.45 | 1.15 |
| Ti | 1 | 2.336 | 21.917 | 43.615 | 80.048 | 191 | 3.83 | 0.99 |
| Ti | 1 | 2.332 | 22.150 | 43.706 | 80.096 | 195 | 3.90 | 1.01 |
| Ti | 1 | 2.479 | 22.991 | 43.928 | 80.207 | 203 | 4.08 | 1.05 |
| Ti | 1 | 2.466 | 23.919 | 44.267 | 80.384 | 217 | 4.34 | 1.12 |
| Ti | 1 | 2.316 | 22.419 | 43.839 | 80.167 | 200 | 4.01 | 1.03 |
| Ti | 1 | 2.312 | 22.566 | 43.898 | 80.198 | 203 | 4.05 | 1.05 |
| V | 1 | 2.423 | 22.020 | 43.515 | 79.990 | 198 | 3.53 | 0.91 |
| V | 1 | 2.470 | 19.607 | 42.497 | 79.455 | 155 | 2.77 | 0.71 |
| Nb | 1 | 2.492 | 19.424 | 42.781 | 79.614 | 306 | 1.65 | 0.42 |
| Nb | 1 | 2.486 | 19.072 | 42.649 | 79.545 | 296 | 1.59 | 0.41 |
| Ta | 1 | 2.448 | 13.206 | 40.836 | 78.606 | 303 | 0.44 | 0.11 |
| Ta | 1 | 2.486 | 13.476 | 40.906 | 78.643 | 314 | 0.45 | 0.12 |

### Limits

The motion is harmonic, so the peaks are symmetric. These values have no error bar of their own. The potential has no spins, so magnetic order, its heat capacity and its coupling to the lattice are left out. No separate long-range electric term is added to the phonons, so the splitting of longitudinal from transverse optical modes is missing at Γ and rough near it.

## Fermi surface and conduction of TaTi4NbVPS16Cl4 (S42)

The bands are VASP's, in r²SCAN, with a Hubbard U where the polymorph has one.

The values are those of state S42, which stands for the polymorph.

The cell, in Å, is the one relaxed in r²SCAN+rVV10, with 56 atoms. Tensors are in its Cartesian frame.

```
    6.8038     0.0002    -0.0002
    0.0054    10.5329     0.0003
    0.0121     2.1670    15.7837
```

The density was found in r²SCAN+U, in VASP, with plane waves to 500 eV on a 5×3×2 mesh. 6 atoms start with a moment (parallel, which needn't be the lowest order), and on the density's mesh the cell ends with 5.21 μB. The moments are kept fully ordered at every temperature. U − J is 2 eV on V, as fixed by matching HSE06's moment in this compound. The levels were then calculated on an 8×6×4 mesh, at 100 distinct points, and BoltzTraP2's Fourier series carried them to a 75×49×33 one. All that took 12607 s on 60 CPUs (Intel Xeon). These are the levels of the 8 bands that come nearest to the Fermi level, in eV from VASP's value of it, at the 100 points where one is nearest.

| k | Band 218↑ | Band 219↑ | Band 220↑ | Band 221↑ | Band 213↓ | Band 214↓ | Band 215↓ | Band 216↓ |
| --- | --- | --- | --- | --- | --- | --- | --- | --- |
| (0, 0, 0.25) | −0.547 | −0.493 | −0.210 | −0.108 | −0.438 | −0.332 | −0.219 | 0.000 |
| (0, 0.167, 0) | −0.543 | −0.494 | −0.216 | −0.107 | −0.426 | −0.328 | −0.227 | −0.002 |
| (0, 0.167, 0.25) | −0.543 | −0.486 | −0.222 | −0.104 | −0.425 | −0.322 | −0.230 | −0.002 |
| (0, 0, 0) | −0.547 | −0.489 | −0.225 | −0.101 | −0.435 | −0.328 | −0.237 | 0.004 |
| (0, 0, 0.5) | −0.547 | −0.497 | −0.194 | −0.118 | −0.441 | −0.333 | −0.203 | −0.005 |
| (0, 0.167, 0.5) | −0.542 | −0.494 | −0.200 | −0.116 | −0.430 | −0.328 | −0.209 | −0.008 |
| (0, −0.167, 0.25) | −0.541 | −0.502 | −0.193 | −0.120 | −0.431 | −0.333 | −0.206 | −0.009 |
| (0, 0.333, 0.25) | −0.535 | −0.485 | −0.219 | −0.109 | −0.401 | −0.316 | −0.229 | −0.014 |
| (0, 0.333, 0.5) | −0.533 | −0.485 | −0.213 | −0.113 | −0.403 | −0.316 | −0.223 | −0.016 |
| (0, 0.333, 0) | −0.534 | −0.501 | −0.195 | −0.121 | −0.404 | −0.327 | −0.208 | −0.018 |
| (0, −0.333, 0.25) | −0.532 | −0.502 | −0.186 | −0.128 | −0.407 | −0.327 | −0.203 | −0.021 |
| (0, 0.5, 0.5) | −0.530 | −0.479 | −0.220 | −0.111 | −0.388 | −0.308 | −0.233 | −0.021 |
| (0.125, 0.5, 0) | −0.385 | −0.356 | −0.023 | 0.039 | −0.374 | −0.192 | −0.050 | 0.132 |
| (0, 0.5, 0.25) | −0.530 | −0.492 | −0.202 | −0.120 | −0.389 | −0.321 | −0.214 | −0.024 |
| (0, 0.5, 0) | −0.530 | −0.504 | −0.180 | −0.133 | −0.389 | −0.329 | −0.199 | −0.027 |
| (0.125, −0.333, 0.25) | −0.386 | −0.353 | −0.029 | 0.043 | −0.384 | −0.191 | −0.056 | 0.139 |
| (−0.125, −0.333, 0.25) | −0.387 | −0.353 | −0.029 | 0.043 | −0.382 | −0.192 | −0.056 | 0.139 |
| (0.25, 0.5, 0.5) | −0.076 | −0.033 | 0.217 | 0.328 | −0.072 | 0.122 | 0.204 | 0.294 |
| (−0.125, −0.167, 0.25) | −0.395 | −0.355 | −0.034 | 0.049 | −0.389 | −0.198 | −0.062 | 0.148 |
| (0.125, 0, 0.5) | −0.399 | −0.350 | −0.034 | 0.048 | −0.390 | −0.196 | −0.062 | 0.152 |
| (0.125, −0.167, 0.25) | −0.394 | −0.355 | −0.035 | 0.050 | −0.386 | −0.196 | −0.064 | 0.149 |
| (−0.25, 0.333, 0.5) | −0.080 | −0.035 | 0.226 | 0.327 | −0.076 | 0.113 | 0.212 | 0.297 |
| (0.25, 0.333, 0.5) | −0.081 | −0.036 | 0.226 | 0.331 | −0.077 | 0.113 | 0.211 | 0.296 |
| (0.125, 0.333, 0) | −0.388 | −0.355 | −0.039 | 0.052 | −0.381 | −0.191 | −0.063 | 0.140 |
| (−0.25, 0.333, 0.25) | −0.081 | −0.039 | 0.222 | 0.327 | −0.077 | 0.113 | 0.202 | 0.296 |
| (−0.125, 0.333, 0) | −0.388 | −0.354 | −0.040 | 0.053 | −0.377 | −0.190 | −0.065 | 0.141 |
| (0.25, 0.333, 0.25) | −0.083 | −0.040 | 0.224 | 0.329 | −0.078 | 0.114 | 0.203 | 0.293 |
| (−0.25, 0.167, 0.25) | −0.088 | −0.041 | 0.222 | 0.326 | −0.083 | 0.109 | 0.194 | 0.296 |
| (−0.25, 0.167, 0.5) | −0.089 | −0.041 | 0.247 | 0.327 | −0.082 | 0.096 | 0.226 | 0.301 |
| (0.25, 0.167, 0.25) | −0.090 | −0.042 | 0.223 | 0.329 | −0.084 | 0.110 | 0.193 | 0.294 |
| (0.25, 0.5, 0.25) | −0.079 | −0.042 | 0.241 | 0.330 | −0.075 | 0.105 | 0.225 | 0.296 |
| (−0.25, 0.5, 0.25) | −0.078 | −0.042 | 0.239 | 0.332 | −0.075 | 0.104 | 0.224 | 0.298 |
| (0.25, 0.167, 0.5) | −0.090 | −0.042 | 0.247 | 0.333 | −0.083 | 0.096 | 0.225 | 0.301 |
| (0.25, 0, 0.5) | −0.093 | −0.044 | 0.260 | 0.329 | −0.085 | 0.088 | 0.232 | 0.304 |
| (0.125, 0.167, 0.5) | −0.395 | −0.348 | −0.044 | 0.053 | −0.387 | −0.189 | −0.069 | 0.151 |
| (−0.125, 0.167, 0.5) | −0.395 | −0.347 | −0.044 | 0.054 | −0.386 | −0.190 | −0.068 | 0.152 |
| (0.25, 0, 0.25) | −0.093 | −0.046 | 0.240 | 0.329 | −0.086 | 0.095 | 0.209 | 0.296 |
| (−0.25, 0, 0.25) | −0.093 | −0.046 | 0.239 | 0.326 | −0.086 | 0.092 | 0.210 | 0.297 |
| (0.25, −0.333, 0.25) | −0.084 | −0.046 | 0.259 | 0.333 | −0.079 | 0.094 | 0.236 | 0.298 |
| (−0.25, −0.333, 0.25) | −0.084 | −0.047 | 0.257 | 0.339 | −0.080 | 0.092 | 0.235 | 0.300 |
| (0.25, −0.167, 0.25) | −0.091 | −0.048 | 0.259 | 0.330 | −0.083 | 0.087 | 0.229 | 0.298 |
| (0.25, 0, 0) | −0.093 | −0.049 | 0.224 | 0.327 | −0.088 | 0.103 | 0.182 | 0.293 |
| (−0.25, 0.167, 0) | −0.090 | −0.049 | 0.232 | 0.327 | −0.085 | 0.099 | 0.198 | 0.293 |
| (−0.25, 0.333, 0) | −0.085 | −0.049 | 0.252 | 0.331 | −0.080 | 0.093 | 0.227 | 0.296 |
| (0.25, 0.5, 0) | −0.082 | −0.049 | 0.264 | 0.339 | −0.079 | 0.092 | 0.240 | 0.299 |
| (0.125, 0.5, 0.25) | −0.384 | −0.346 | −0.049 | 0.055 | −0.369 | −0.181 | −0.069 | 0.140 |
| (−0.125, 0.5, 0.25) | −0.384 | −0.345 | −0.049 | 0.056 | −0.366 | −0.181 | −0.070 | 0.140 |
| (−0.25, −0.167, 0.25) | −0.091 | −0.049 | 0.258 | 0.330 | −0.085 | 0.085 | 0.230 | 0.299 |
| (0.25, 0.167, 0) | −0.091 | −0.050 | 0.233 | 0.328 | −0.086 | 0.097 | 0.200 | 0.293 |
| (0.25, 0.333, 0) | −0.086 | −0.050 | 0.253 | 0.332 | −0.082 | 0.092 | 0.229 | 0.296 |
| (0.125, 0, 0.25) | −0.398 | −0.350 | −0.056 | 0.064 | −0.388 | −0.190 | −0.084 | 0.157 |
| (−0.125, 0, 0.25) | −0.398 | −0.349 | −0.056 | 0.064 | −0.389 | −0.192 | −0.082 | 0.157 |
| (0.125, 0.333, 0.5) | −0.387 | −0.340 | −0.063 | 0.062 | −0.371 | −0.174 | −0.084 | 0.149 |
| (−0.125, 0.333, 0.5) | −0.386 | −0.339 | −0.062 | 0.063 | −0.370 | −0.174 | −0.084 | 0.149 |
| (0.125, 0.167, 0) | −0.394 | −0.352 | −0.063 | 0.069 | −0.387 | −0.187 | −0.091 | 0.155 |
| (−0.125, 0.167, 0) | −0.394 | −0.351 | −0.064 | 0.070 | −0.383 | −0.185 | −0.093 | 0.156 |
| (0.125, 0.5, 0.5) | −0.383 | −0.333 | −0.071 | 0.066 | −0.360 | −0.165 | −0.093 | 0.147 |
| (0.125, 0.333, 0.25) | −0.388 | −0.341 | −0.069 | 0.067 | −0.372 | −0.172 | −0.092 | 0.150 |
| (−0.125, 0.333, 0.25) | −0.388 | −0.340 | −0.069 | 0.069 | −0.368 | −0.173 | −0.093 | 0.150 |
| (0.125, 0.167, 0.25) | −0.394 | −0.344 | −0.071 | 0.071 | −0.385 | −0.175 | −0.100 | 0.158 |
| (−0.125, 0.167, 0.25) | −0.394 | −0.342 | −0.071 | 0.072 | −0.383 | −0.177 | −0.099 | 0.158 |
| (0.125, 0, 0) | −0.397 | −0.349 | −0.073 | 0.076 | −0.387 | −0.180 | −0.109 | 0.161 |
| (0.375, 0, 0) | 0.226 | 0.274 | 0.380 | 0.430 | 0.237 | 0.321 | 0.420 | 0.457 |
| (0.375, 0.167, 0) | 0.227 | 0.274 | 0.383 | 0.431 | 0.239 | 0.323 | 0.409 | 0.479 |
| (−0.375, 0.167, 0) | 0.228 | 0.274 | 0.380 | 0.434 | 0.238 | 0.329 | 0.406 | 0.479 |
| (0.375, 0.333, 0) | 0.229 | 0.275 | 0.384 | 0.438 | 0.241 | 0.335 | 0.392 | 0.514 |
| (0.375, 0, 0.25) | 0.229 | 0.279 | 0.379 | 0.428 | 0.241 | 0.325 | 0.416 | 0.477 |
| (0.375, 0.167, 0.25) | 0.230 | 0.282 | 0.383 | 0.423 | 0.241 | 0.329 | 0.428 | 0.469 |
| (−0.375, 0.333, 0) | 0.231 | 0.276 | 0.381 | 0.441 | 0.239 | 0.343 | 0.387 | 0.516 |
| (0.375, 0.5, 0) | 0.231 | 0.277 | 0.382 | 0.445 | 0.241 | 0.350 | 0.378 | 0.532 |
| (0.375, −0.167, 0.25) | 0.231 | 0.278 | 0.378 | 0.431 | 0.241 | 0.333 | 0.402 | 0.499 |
| (−0.375, −0.167, 0.25) | 0.231 | 0.276 | 0.381 | 0.425 | 0.242 | 0.326 | 0.404 | 0.499 |
| (−0.375, 0, 0.25) | 0.232 | 0.277 | 0.380 | 0.425 | 0.241 | 0.325 | 0.416 | 0.477 |
| (0.375, −0.333, 0.25) | 0.233 | 0.282 | 0.380 | 0.433 | 0.241 | 0.347 | 0.392 | 0.514 |
| (−0.375, 0.167, 0.25) | 0.234 | 0.281 | 0.380 | 0.423 | 0.239 | 0.335 | 0.426 | 0.468 |
| (−0.375, −0.333, 0.25) | 0.234 | 0.281 | 0.382 | 0.428 | 0.242 | 0.340 | 0.395 | 0.517 |
| (0.375, 0, 0.5) | 0.234 | 0.282 | 0.380 | 0.422 | 0.244 | 0.330 | 0.414 | 0.498 |
| (0.375, 0.167, 0.5) | 0.234 | 0.285 | 0.381 | 0.418 | 0.244 | 0.333 | 0.417 | 0.495 |
| (0.375, 0.333, 0.25) | 0.235 | 0.283 | 0.385 | 0.425 | 0.242 | 0.340 | 0.416 | 0.491 |
| (−0.375, 0.167, 0.5) | 0.236 | 0.285 | 0.379 | 0.421 | 0.242 | 0.340 | 0.417 | 0.493 |
| (0.375, 0.5, 0.25) | 0.237 | 0.283 | 0.383 | 0.432 | 0.242 | 0.351 | 0.397 | 0.512 |
| (−0.375, 0.5, 0.25) | 0.238 | 0.283 | 0.382 | 0.430 | 0.241 | 0.352 | 0.396 | 0.515 |
| (−0.375, 0.333, 0.25) | 0.239 | 0.282 | 0.382 | 0.426 | 0.240 | 0.347 | 0.412 | 0.493 |
| (0.375, 0.333, 0.5) | 0.239 | 0.289 | 0.383 | 0.415 | 0.243 | 0.345 | 0.424 | 0.487 |
| (−0.375, 0.333, 0.5) | 0.241 | 0.288 | 0.382 | 0.417 | 0.241 | 0.351 | 0.424 | 0.484 |
| (0.375, 0.5, 0.5) | 0.245 | 0.289 | 0.384 | 0.417 | 0.242 | 0.353 | 0.429 | 0.480 |
| (0.5, 0, 0.5) | 0.394 | 0.449 | 0.480 | 0.499 | 0.351 | 0.484 | 0.531 | 0.580 |
| (0.5, 0, 0.25) | 0.396 | 0.446 | 0.471 | 0.494 | 0.350 | 0.473 | 0.532 | 0.574 |
| (0.5, 0, 0) | 0.397 | 0.438 | 0.463 | 0.499 | 0.349 | 0.462 | 0.538 | 0.567 |
| (0.5, 0.167, 0.5) | 0.389 | 0.448 | 0.483 | 0.505 | 0.347 | 0.493 | 0.537 | 0.580 |
| (0.5, 0.167, 0.25) | 0.391 | 0.447 | 0.474 | 0.495 | 0.347 | 0.480 | 0.544 | 0.574 |
| (0.5, −0.167, 0.25) | 0.387 | 0.447 | 0.480 | 0.495 | 0.346 | 0.485 | 0.524 | 0.573 |
| (0.5, 0.167, 0) | 0.389 | 0.444 | 0.466 | 0.501 | 0.346 | 0.471 | 0.534 | 0.567 |
| (0.5, 0.333, 0.25) | 0.382 | 0.446 | 0.487 | 0.499 | 0.342 | 0.496 | 0.541 | 0.576 |
| (0.5, 0.333, 0.5) | 0.381 | 0.446 | 0.487 | 0.522 | 0.341 | 0.511 | 0.543 | 0.584 |
| (0.5, 0.333, 0) | 0.378 | 0.446 | 0.482 | 0.504 | 0.342 | 0.492 | 0.530 | 0.567 |
| (0.5, −0.333, 0.25) | 0.377 | 0.446 | 0.492 | 0.506 | 0.341 | 0.509 | 0.527 | 0.571 |
| (0.5, 0.5, 0.5) | 0.377 | 0.445 | 0.489 | 0.537 | 0.338 | 0.520 | 0.537 | 0.580 |
| (0.5, 0.5, 0.25) | 0.375 | 0.446 | 0.495 | 0.510 | 0.339 | 0.512 | 0.532 | 0.575 |
| (0.5, 0.5, 0) | 0.373 | 0.446 | 0.492 | 0.506 | 0.340 | 0.504 | 0.528 | 0.572 |

For the density VASP printed:

```
       N       E                     dE             d eps       ncg     rms          rms(c)
DAV:   1     0.507882019464E+04    0.50788E+04   -0.18977E+05 21135   0.143E+03
DAV:   2     0.208705989537E+03   -0.48701E+04   -0.45672E+04 26880   0.625E+02
DAV:   3    -0.782374979503E+03   -0.99108E+03   -0.94947E+03 33300   0.405E+02
DAV:   4    -0.884708997084E+03   -0.10233E+03   -0.99771E+02 34575   0.151E+02
DAV:   5    -0.896170471273E+03   -0.11461E+02   -0.11181E+02 34770   0.418E+01
DAV:   6    -0.898201131654E+03   -0.20307E+01   -0.19747E+01 36030   0.171E+01    0.127E+02
DAV:   7    -0.701340906198E+03    0.19686E+03   -0.10239E+02 31680   0.508E+01    0.577E+01
DAV:   8    -0.702232978254E+03   -0.89207E+00   -0.28776E+02 33510   0.518E+01    0.422E+01
DAV:   9    -0.694450541762E+03    0.77824E+01   -0.41796E+01 32835   0.189E+01    0.355E+01
DAV:  10    -0.691030629345E+03    0.34199E+01   -0.32358E+01 33345   0.153E+01    0.272E+01
DAV:  11    -0.698451764410E+03   -0.74211E+01   -0.68118E+01 32850   0.184E+01    0.325E+01
DAV:  12    -0.690354566507E+03    0.80972E+01   -0.17119E+01 31530   0.298E+01    0.135E+01
DAV:  13    -0.694001237127E+03   -0.36467E+01   -0.22008E+01 32160   0.171E+01    0.169E+01
DAV:  14    -0.691427689735E+03    0.25735E+01   -0.32795E+00 32280   0.737E+00    0.856E+00
DAV:  15    -0.691915541902E+03   -0.48785E+00   -0.73417E-01 30675   0.291E+00    0.825E+00
DAV:  16    -0.692213466515E+03   -0.29792E+00   -0.22748E-01 33675   0.153E+00    0.760E+00
DAV:  17    -0.692700131198E+03   -0.48666E+00   -0.25852E-01 32040   0.202E+00    0.526E+00
DAV:  18    -0.692902663024E+03   -0.20253E+00   -0.13730E-01 34380   0.129E+00    0.387E+00
DAV:  19    -0.693013727707E+03   -0.11106E+00   -0.52072E-02 33195   0.124E+00    0.247E+00
DAV:  20    -0.693074098694E+03   -0.60371E-01   -0.46124E-02 34515   0.105E+00    0.150E+00
DAV:  21    -0.693101993910E+03   -0.27895E-01   -0.12174E-02 33990   0.462E-01    0.108E+00
DAV:  22    -0.693126904151E+03   -0.24910E-01   -0.27409E-02 31485   0.595E-01    0.480E-01
DAV:  23    -0.693130825028E+03   -0.39209E-02   -0.13769E-02 34095   0.392E-01    0.266E-01
DAV:  24    -0.693131468129E+03   -0.64310E-03   -0.24532E-03 29985   0.168E-01    0.202E-01
DAV:  25    -0.693131533094E+03   -0.64965E-04   -0.91854E-04 20865   0.112E-01    0.172E-01
DAV:  26    -0.693131859831E+03   -0.32674E-03   -0.96311E-04 19995   0.116E-01    0.103E-01
DAV:  27    -0.693132082143E+03   -0.22231E-03   -0.14997E-03 27615   0.108E-01    0.695E-02
DAV:  28    -0.693132106390E+03   -0.24248E-04   -0.10874E-04 16905   0.654E-02    0.604E-02
DAV:  29    -0.693132139578E+03   -0.33187E-04   -0.21376E-04 16065   0.802E-02    0.343E-02
DAV:  30    -0.693132166476E+03   -0.26899E-04   -0.25449E-04 17205   0.597E-02    0.213E-02
DAV:  31    -0.693132178424E+03   -0.11947E-04   -0.12669E-04 16230   0.773E-02    0.167E-02
DAV:  32    -0.693132184106E+03   -0.56826E-05   -0.69758E-05 14655   0.535E-02
   1 F= -.69313218E+03 E0= -.69311900E+03  d E =-.263702E-01  mag=     5.2103
```

### The Fermi surface

Counting the electrons on the fine mesh at 300 K puts the Fermi level +11 meV from VASP's. The sheets are:

| Band | Share of the zone filled | States per eV and cell | Speed (10⁶ m/s) | Width (eV) |
| --- | --- | --- | --- | --- |
| 218↑ | 0.572 | 0.748 | 0.44 | 0.94 |
| 219↑ | 0.541 | 0.747 | 0.44 | 0.95 |
| 220↑ | 0.301 | 0.816 | 0.41 | 0.72 |
| 221↑ | 0.205 | 0.971 | 0.34 | 0.67 |
| 213↓ | 0.561 | 0.683 | 0.48 | 0.79 |
| 214↓ | 0.421 | 0.867 | 0.38 | 0.85 |
| 215↓ | 0.325 | 0.830 | 0.40 | 0.78 |
| 216↓ | 0.074 | 1.34 | 0.19 | 0.61 |

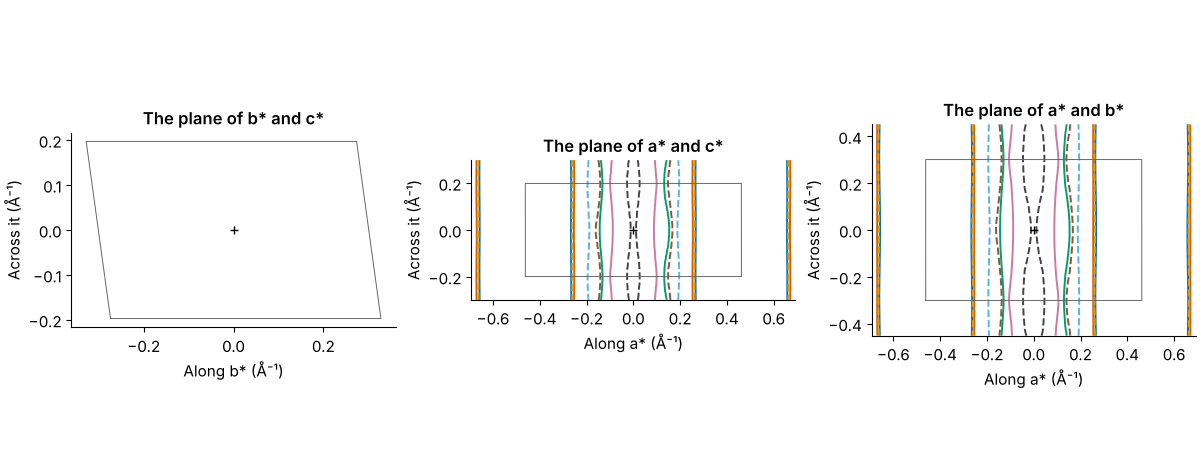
The Fermi surface of TaTi4NbVPS16Cl4 (S42), cut by three planes through Γ, which the cross marks. The grey outline is one cell of the reciprocal lattice, whose a*, b* and c* lie along the Cartesian directions (1.00, 0.00, 0.00), (0.00, 0.99, −0.14) and (0.00, 0.00, 1.00). No sheet crosses a plane that is empty. Colours tell the bands apart. Dashed lines are those of spin ↓, the minority.

### Conduction

With one time τ between collisions, σ/τ = e² ∑ vv (−∂f/∂E) over a unit volume. At 300 K, in 10¹⁹ S/(m s), it is:

```
   14.175     0.001    -0.001
    0.001     0.021    -0.027
   -0.001    -0.027     0.054
```

Each principal value gives a plasma energy ħ√(σ/τε₀). With one free path λ instead, σ/λ is the same sum with each term over its speed. In 10¹⁴ S/m² it is:

```
    3.572     0.000     0.000
    0.000     0.008    -0.007
    0.000    -0.007     0.015
```

8 bands cross the Fermi level, with 0.13 states per eV and atom and a root mean square speed of 0.38×10⁶ m/s. The unscreened plasma energies along the principal axes are 0.054, 0.18 and 2.6 eV. The product of the resistivity and the free path is 83×10⁻¹⁶ Ω m², the inverse of the mean σ/λ, which is for grains side by side.

| T (K) | Fermi level (meV) | States per eV and atom | σ/τ (S/(m s)) | σ/τ on the coarser mesh | S (μV/K) | S on the coarser mesh |
| --- | --- | --- | --- | --- | --- | --- |
| 300 | +11 | 0.125 | 4.75×10¹⁹ | 4.55×10¹⁹ | −7.7 | −9.2 |
| 600 | +8 | 0.126 | 4.54×10¹⁹ | 4.41×10¹⁹ | −12.3 | −16.6 |
| 900 | +1 | 0.135 | 4.27×10¹⁹ | 4.19×10¹⁹ | −17.4 | −22.8 |

### Limits

With the bands that adjoin them, those at the Fermi level span at least 1.4 eV. A large cell folds its bands, so one band's width doesn't show that the electrons are localised. The crystal conducts over twenty times better along (1.00, 0.00, 0.00) than across it. A metal so nearly one-dimensional is prone to a distortion or a spin wave that a larger cell would allow. Across that axis band transport hardly applies. Spin–orbit coupling, which is strong on Ta, may split bands and reshape the sheets. A mesh twice as coarse, on the same density, changes the mean σ/τ by 4%, and a Fourier series smooths the places where bands cross. Spin–orbit coupling is left out. The time between collisions wasn't calculated, since that needs the coupling to phonons, so no resistivity is predicted. One time for all carriers often gives a metal's Seebeck coefficient the wrong sign.
